# Simulated properties of Sc2Ti3Si3H30, polymorph F3

The nominal charges in Sc2Ti3Si3H30 are Sc +3, Ti +4, Si +4 and H -1. A structure search gave the polymorphs and their orderings their names. “The learned potential” is the interatomic potential of that search. PET-MAD and PET-OMat are open learned potentials, and are named wherever they're used. These logs supplement a report on the compound, whose other calculations supply the inputs that aren't derived here.

## Charges and bonding of Sc2Ti3Si3H30 in polymorph F3

Values are for ordering F3-1 (P1) alone. It stands for 100% of this polymorph's weight at 300 K, which includes any orderings that have no DFT of their own.

Bader's analysis divides space at the surfaces across which the electron density has no gradient, so that each nucleus has a basin. The basins were found in the density of all electrons, rebuilt from the projector-augmented waves, with the weights of Yu and Trinkle in critic2. The smooth valence density was then added up in them, since a grid can't resolve the cusps at the nuclei.

The cell has 38 atoms, and these vectors in Å, which fix the axes x, y and z and all fractional coordinates: a₁ = (3.2223, 0.0009, -0.0006); a₂ = (-0.0010, 5.1622, -0.0027); a₃ = (-0.4343, -0.9970, 25.7311). The density is that of r²SCAN+rVV10 in VASP at 600 eV, on a 10×7×2 mesh of k-points, and is tabulated on a grid of 48×80×384 points.

```
       N       E                     dE             d eps       ncg     rms          rms(c)
DAV:   1    -0.207969168081E+03   -0.20797E+03   -0.48772E+00 21016   0.162E+01    0.563E+00
DAV:   2    -0.209225943237E+03   -0.12568E+01   -0.13929E+01 22528   0.288E+01    0.906E+00
DAV:   3    -0.207535680644E+03    0.16903E+01   -0.80122E+00 20728   0.162E+01    0.541E+00
DAV:   4    -0.207060709467E+03    0.47497E+00   -0.29745E+00 21432   0.693E+00    0.233E+00
DAV:   5    -0.207060993442E+03   -0.28398E-03   -0.20808E-01 21472   0.284E+00    0.163E+00
DAV:   6    -0.207061797549E+03   -0.80411E-03   -0.16815E-01 22400   0.279E+00    0.814E-01
DAV:   7    -0.207055694336E+03    0.61032E-02   -0.79032E-02 21936   0.258E+00    0.642E-01
DAV:   8    -0.207050037295E+03    0.56570E-02   -0.14968E-02 21536   0.123E+00    0.136E-01
DAV:   9    -0.207049928127E+03    0.10917E-03   -0.40585E-03 21816   0.419E-01    0.737E-02
DAV:  10    -0.207049745683E+03    0.18244E-03   -0.53781E-04 21832   0.156E-01    0.506E-02
DAV:  11    -0.207049402994E+03    0.34269E-03   -0.25572E-04 20048   0.128E-01    0.236E-02
DAV:  12    -0.207049386349E+03    0.16645E-04   -0.19645E-04 18776   0.731E-02    0.178E-02
DAV:  13    -0.207049364264E+03    0.22084E-04   -0.13544E-05 13800   0.520E-02    0.505E-03
DAV:  14    -0.207049358797E+03    0.54676E-05   -0.43369E-05 17168   0.376E-02
   1 F= -.20704936E+03 E0= -.20703925E+03  d E =-.202147E-01
```

This is critic2's table, with the atoms in order of atomic number. Volumes are in bohr³, each of 0.14818 Å³. The last column has the valence electrons in each basin, and the columns cp, ncp and mult, which label the sites, aren't used. Nor are Pop and Lap, the sums of the whole density and its Laplacian, which the cusps spoil.

```
* Integrated atomic properties
# Integrable properties 1 to 4
# Id   cp   ncp   Name  Z   mult     Volume            Pop             Lap          electrons
  1    1    1      H    1   --   8.50182752E+01  1.02686019E+00 -3.22383730E-03  1.02702642E+00
  2    2    2      H    1   --   8.06684579E+01  9.84756341E-01 -8.81559130E-03  9.84721950E-01
  3    3    3      H    1   --   8.86740434E+01  9.88846842E-01 -2.46031439E-03  9.88728255E-01
  4    4    4      H    1   --   8.60344171E+01  1.01029168E+00  9.95688411E-05  1.01028215E+00
  5    5    5      H    1   --   6.72023629E+01  9.78332854E-01 -1.14431632E-02  9.78362800E-01
  6    6    6      H    1   --   8.39330841E+01  9.98943625E-01 -4.81800269E-04  9.98916670E-01
  7    7    7      H    1   --   7.99059691E+01  1.01553332E+00  1.33726276E-03  1.01563196E+00
  8    8    8      H    1   --   8.98949856E+01  9.97899701E-01 -3.96321257E-05  9.97808283E-01
  9    9    9      H    1   --   5.48143872E+01  1.55690944E+00  1.31179240E-01  1.55690822E+00
  10   10   10     H    1   --   6.00225805E+01  1.01578848E+00  4.56459756E-02  1.01588868E+00
  11   11   11     H    1   --   3.52505051E+01  1.56318203E+00  9.92978287E-03  1.56322293E+00
  12   12   12     H    1   --   5.86431448E+01  1.01426163E+00 -3.70258097E-03  1.01430359E+00
  13   13   13     H    1   --   5.53820270E+01  1.63396468E+00  6.82024619E-03  1.63394760E+00
  14   14   14     H    1   --   8.44349336E+01  1.03473932E+00 -4.66920737E-04  1.03492555E+00
  15   15   15     H    1   --   6.03576506E+01  1.57056383E+00  7.20808200E-03  1.57057238E+00
  16   16   16     H    1   --   5.89561332E+01  9.98633603E-01  1.46863012E-01  9.98624125E-01
  17   17   17     H    1   --   8.70434607E+01  1.00353654E+00  1.05638541E-03  1.00351333E+00
  18   18   18     H    1   --   8.84452584E+01  1.00201416E+00  1.44974357E-04  1.00194310E+00
  19   19   19     H    1   --   8.67435382E+01  1.00113036E+00 -7.79610839E-04  1.00112186E+00
  20   20   20     H    1   --   7.76937042E+01  1.00504468E+00 -5.01531745E-03  1.00510072E+00
  21   21   21     H    1   --   8.43331947E+01  9.89512082E-01 -6.70269727E-04  9.89372930E-01
  22   22   22     H    1   --   8.91883422E+01  9.96485885E-01  4.57784185E-04  9.96451002E-01
  23   23   23     H    1   --   8.97746863E+01  1.01147510E+00  8.61840104E-03  1.01144681E+00
  24   24   24     H    1   --   5.84792762E+01  1.02028734E+00 -4.84974156E-03  1.02033227E+00
  25   25   25     H    1   --   6.77858723E+01  9.86611219E-01 -9.43385890E-03  9.86651870E-01
  26   26   26     H    1   --   6.48860160E+01  1.65033009E+00 -1.30178224E-02  1.65031547E+00
  27   27   27     H    1   --   5.97648325E+01  1.68001535E+00  1.26982638E-02  1.68003577E+00
  28   28   28     H    1   --   3.49193007E+01  1.60311250E+00 -2.12226061E-02  1.60312131E+00
  29   29   29     H    1   --   8.24928056E+01  9.95920485E-01  2.36983386E-03  9.95973372E-01
  30   30   30     H    1   --   5.80794762E+01  1.67265411E+00 -1.15903406E-02  1.67267009E+00
  31   31   31     Si   14  --   1.25163162E+02  1.47731909E+01 -1.91400052E-01  4.80329188E+00
  32   32   32     Si   14  --   1.23046255E+02  1.51168278E+01  1.73826226E-01  4.76230596E+00
  33   33   33     Si   14  --   1.33802336E+02  1.46172186E+01 -2.62286214E-01  4.81122824E+00
  34   34   34     Sc   21  --   7.34288097E+01  1.86744456E+01  8.17070850E-03  9.37991431E+00
  35   35   35     Sc   21  --   7.24327819E+01  1.91431570E+01 -2.57199829E-01  9.36925951E+00
  36   36   36     Ti   22  --   6.95253232E+01  1.97310441E+01  5.48648360E-02  1.06108133E+01
  37   37   37     Ti   22  --   6.41924012E+01  1.99023227E+01  1.27308743E-01  1.07048186E+01
  38   38   38     Ti   22  --   6.79010861E+01  1.99494695E+01  6.95001758E-02  1.05504472E+01
------------------------------------------------------------------------------------------------
  Sum                            2.88831488E+03  1.76915314E+02 -4.01401135E-13  1.00000001E+02
```

critic2 took 8.2 s, reading the grids included, with 16 threads (Intel(R) Xeon(R) Processor).

The basins hold 100.000 of the cell's 100 valence electrons, and fill 428.00 of its 428.00 Å³. An atom's charge is the valence count that the calculation gives it, less the electrons N in its basin. Its radius is that of a sphere of the basin's volume.

| Site | Atoms | Fractional position | Valence | N | Charge (e) | Volume (Å³) | Radius (Å) |
| --- | --- | --- | --- | --- | --- | --- | --- |
| Sc1 | 1 | 0.701 0.427 0.837 | 11 | 9.380 | +1.620 | 10.88 | 1.37 |
| Sc2 | 1 | 0.164 0.571 0.568 | 11 | 9.369 | +1.631 | 10.73 | 1.37 |
| Ti1 | 1 | 0.197 0.920 0.805 | 12 | 10.611 | +1.389 | 10.30 | 1.35 |
| Ti2 | 1 | 0.180 0.889 0.684 | 12 | 10.705 | +1.295 | 9.51 | 1.31 |
| Ti3 | 1 | 0.667 0.104 0.598 | 12 | 10.550 | +1.450 | 10.06 | 1.34 |
| Si1 | 1 | 0.688 0.180 0.743 | 4 | 4.803 | -0.803 | 18.55 | 1.64 |
| Si2 | 1 | 0.688 0.641 0.742 | 4 | 4.762 | -0.762 | 18.23 | 1.63 |
| Si3 | 1 | 0.176 0.385 0.665 | 4 | 4.811 | -0.811 | 19.83 | 1.68 |
| H1 | 1 | 0.679 0.046 0.430 | 1 | 1.027 | -0.027 | 12.60 | 1.44 |
| H2 | 1 | 0.531 0.588 0.372 | 1 | 0.985 | +0.015 | 11.95 | 1.42 |
| H3 | 1 | 0.626 0.569 0.249 | 1 | 0.989 | +0.011 | 13.14 | 1.46 |
| H4 | 1 | 0.511 0.550 0.133 | 1 | 1.010 | -0.010 | 12.75 | 1.45 |
| H5 | 1 | 0.224 0.952 0.943 | 1 | 0.978 | +0.022 | 9.96 | 1.33 |
| H6 | 1 | 0.765 0.943 0.065 | 1 | 0.999 | +0.001 | 12.44 | 1.44 |
| H7 | 1 | 0.667 0.489 0.384 | 1 | 1.016 | -0.016 | 11.84 | 1.41 |
| H8 | 1 | 0.002 0.067 0.205 | 1 | 0.998 | +0.002 | 13.32 | 1.47 |
| H9 | 1 | 0.161 0.171 0.560 | 1 | 1.557 | -0.557 | 8.12 | 1.25 |
| H10 | 1 | 0.082 0.633 0.480 | 1 | 1.016 | -0.016 | 8.89 | 1.29 |
| H11 | 1 | 0.675 0.868 0.651 | 1 | 1.563 | -0.563 | 5.22 | 1.08 |
| H12 | 1 | 0.594 0.435 0.924 | 1 | 1.014 | -0.014 | 8.69 | 1.28 |
| H13 | 1 | 0.660 0.375 0.549 | 1 | 1.634 | -0.634 | 8.21 | 1.25 |
| H14 | 1 | 0.241 0.969 0.972 | 1 | 1.035 | -0.035 | 12.51 | 1.44 |
| H15 | 1 | 0.702 0.919 0.845 | 1 | 1.571 | -0.571 | 8.94 | 1.29 |
| H16 | 1 | 0.223 0.515 0.479 | 1 | 0.999 | +0.001 | 8.74 | 1.28 |
| H17 | 1 | 0.182 0.083 0.334 | 1 | 1.004 | -0.004 | 12.90 | 1.45 |
| H18 | 1 | 0.101 0.967 0.188 | 1 | 1.002 | -0.002 | 13.11 | 1.46 |
| H19 | 1 | 0.715 0.043 0.085 | 1 | 1.001 | -0.001 | 12.85 | 1.45 |
| H20 | 1 | 0.174 0.541 0.017 | 1 | 1.005 | -0.005 | 11.51 | 1.40 |
| H21 | 1 | 0.394 0.458 0.149 | 1 | 0.989 | +0.011 | 12.50 | 1.44 |
| H22 | 1 | 0.060 0.981 0.319 | 1 | 0.997 | +0.003 | 13.22 | 1.47 |
| H23 | 1 | 0.700 0.486 0.270 | 1 | 1.011 | -0.011 | 13.30 | 1.47 |
| H24 | 1 | 0.826 0.461 0.924 | 1 | 1.020 | -0.020 | 8.67 | 1.27 |
| H25 | 1 | 0.672 0.067 0.459 | 1 | 0.987 | +0.013 | 10.04 | 1.34 |
| H26 | 1 | 0.663 0.808 0.551 | 1 | 1.650 | -0.650 | 9.62 | 1.32 |
| H27 | 1 | 0.204 0.211 0.853 | 1 | 1.680 | -0.680 | 8.86 | 1.28 |
| H28 | 1 | 0.169 0.907 0.612 | 1 | 1.603 | -0.603 | 5.17 | 1.07 |
| H29 | 1 | 0.235 0.427 0.032 | 1 | 0.996 | +0.004 | 12.22 | 1.43 |
| H30 | 1 | 0.202 0.646 0.851 | 1 | 1.673 | -0.673 | 8.61 | 1.27 |

For an error bar the charges were found again in r²SCAN with lighter settings: 500 eV, a 7×5×1 mesh, a grid of 40×64×320 points and no rVV10.

```
* Integrated atomic properties
# Integrable properties 1 to 4
# Id   cp   ncp   Name  Z   mult     Volume            Pop             Lap          electrons
  1    1    1      H    1   --   8.52462730E+01  1.02928783E+00 -3.68917736E-03  1.02926616E+00
  2    2    2      H    1   --   7.97193620E+01  9.70889421E-01 -1.00600786E-03  9.70405979E-01
  3    3    3      H    1   --   9.09531147E+01  1.02087097E+00  1.18241189E-02  1.02081172E+00
  4    4    4      H    1   --   8.34709655E+01  9.71598328E-01  1.51456175E-02  9.71275976E-01
  5    5    5      H    1   --   6.72583128E+01  9.77905646E-01 -1.44424374E-01  9.78011823E-01
  6    6    6      H    1   --   8.42032315E+01  1.00302270E+00 -2.42097152E-02  1.00270956E+00
  7    7    7      H    1   --   8.07680248E+01  1.02959477E+00  1.49964828E-03  1.02952212E+00
  8    8    8      H    1   --   9.09068204E+01  1.00967691E+00  4.89962149E-03  1.00963965E+00
  9    9    9      H    1   --   5.46201056E+01  1.55753113E+00 -2.12626258E-02  1.55789532E+00
  10   10   10     H    1   --   5.96552794E+01  1.00475995E+00 -1.38250067E-02  1.00506571E+00
  11   11   11     H    1   --   3.53193348E+01  1.56470227E+00 -1.42779412E-01  1.56461293E+00
  12   12   12     H    1   --   5.85908303E+01  1.01217441E+00 -1.28356625E-01  1.01237170E+00
  13   13   13     H    1   --   5.55077849E+01  1.63535128E+00  2.71413880E-02  1.63573948E+00
  14   14   14     H    1   --   8.44731088E+01  1.03483303E+00  3.55713197E-02  1.03479843E+00
  15   15   15     H    1   --   6.02107706E+01  1.57147700E+00  2.22334267E-01  1.57162991E+00
  16   16   16     H    1   --   5.95575394E+01  1.00958692E+00 -5.05684609E-02  1.00982730E+00
  17   17   17     H    1   --   8.89186365E+01  1.03138221E+00  4.61723373E-03  1.03110530E+00
  18   18   18     H    1   --   8.75648138E+01  9.90344736E-01  4.09359335E-03  9.90131903E-01
  19   19   19     H    1   --   8.64036746E+01  9.97017568E-01 -2.57135851E-03  9.96746546E-01
  20   20   20     H    1   --   7.96356833E+01  1.03607239E+00 -1.64682005E-02  1.03604644E+00
  21   21   21     H    1   --   8.66270327E+01  1.02808447E+00 -1.12044355E-02  1.02813945E+00
  22   22   22     H    1   --   8.71801551E+01  9.68560078E-01 -5.44928831E-03  9.68012720E-01
  23   23   23     H    1   --   8.74804199E+01  9.79343386E-01 -3.29695221E-03  9.78925491E-01
  24   24   24     H    1   --   5.87228465E+01  1.02349401E+00 -8.62604138E-02  1.02373905E+00
  25   25   25     H    1   --   6.76680798E+01  9.84120130E-01 -1.31819310E-02  9.84357831E-01
  26   26   26     H    1   --   6.48672993E+01  1.65128532E+00 -7.86834388E-03  1.65172323E+00
  27   27   27     H    1   --   5.97616213E+01  1.67935643E+00  1.14207057E-01  1.67951948E+00
  28   28   28     H    1   --   3.50031376E+01  1.60552386E+00  9.03926802E-02  1.60556852E+00
  29   29   29     H    1   --   8.05864982E+01  9.64950421E-01 -9.97259248E-04  9.64532938E-01
  30   30   30     H    1   --   5.80323123E+01  1.67193481E+00  8.86412983E-02  1.67208925E+00
  31   31   31     Si   14  --   1.25133867E+02  1.42536359E+01 -2.58594373E-01  4.80223985E+00
  32   32   32     Si   14  --   1.23005136E+02  1.44001049E+01 -7.25415273E-02  4.76411357E+00
  33   33   33     Si   14  --   1.33738204E+02  1.46687130E+01 -8.27236326E-01  4.81136158E+00
  34   34   34     Sc   21  --   7.35714881E+01  2.02198019E+01  2.17817338E-01  9.38157928E+00
  35   35   35     Sc   21  --   7.25124309E+01  1.83379153E+01  1.30718370E-01  9.36846387E+00
  36   36   36     Ti   22  --   6.95635285E+01  2.18440825E+01  6.82704009E-02  1.06109280E+01
  37   37   37     Ti   22  --   6.39855765E+01  2.21113348E+01  7.85345737E-01  1.06992317E+01
  38   38   38     Ti   22  --   6.78915756E+01  1.94538509E+01  1.32721247E-02  1.05478600E+01
------------------------------------------------------------------------------------------------
  Sum                            2.88831488E+03  1.80304172E+02 -1.02662670E-13  9.99999998E+01
```

critic2 took 2.8 s, reading the grids included, with 16 threads (AMD EPYC).

The error bar is the size of the change in each element's mean. It covers the settings, but neither the functional nor the choice of how to divide space.

| Element | First run (e) | Lighter settings (e) | ± |
| --- | --- | --- | --- |
| Sc | +1.625 | +1.625 | 0.000 |
| Ti | +1.378 | +1.381 | 0.003 |
| Si | -0.792 | -0.793 | 0.000 |
| H | -0.167 | -0.167 | 0.000 |

Hirshfeld's rule divides space otherwise. It shares the density at each point among the atoms in proportion to their free, neutral densities, and usually gives smaller charges. Here it was applied to the smooth valence density of the first run.

```
* Integrated atomic properties
# Integrable properties 1 to 4
# Id   cp   ncp   Name  Z   mult     Volume            Pop             Lap          electrons
  1    1    1      H    1   --   7.87544460E+01  1.00520917E+00 -2.76272526E-02  1.00530512E+00
  2    2    2      H    1   --   8.14365533E+01  9.98277682E-01 -1.84467681E-03  9.98315270E-01
  3    3    3      H    1   --   8.93686921E+01  1.00021621E+00  3.11549807E-03  1.00015053E+00
  4    4    4      H    1   --   8.54093535E+01  9.98879837E-01 -1.73037882E-05  9.98809747E-01
  5    5    5      H    1   --   6.83813017E+01  9.93707203E-01 -1.92033182E-02  9.93781535E-01
  6    6    6      H    1   --   8.38457290E+01  9.99567707E-01 -3.18217562E-03  9.99555167E-01
  7    7    7      H    1   --   7.85699037E+01  9.99413821E-01 -6.20847785E-03  9.99437545E-01
  8    8    8      H    1   --   8.99776243E+01  9.99911783E-01  3.98795892E-04  9.99830701E-01
  9    9    9      H    1   --   3.11552644E+01  1.10946251E+00  7.59005490E-02  1.10763923E+00
  10   10   10     H    1   --   5.68730250E+01  9.67561107E-01 -1.96481971E-02  9.67386796E-01
  11   11   11     H    1   --   2.18414050E+01  1.11608681E+00  2.48791245E-01  1.11282212E+00
  12   12   12     H    1   --   5.51108858E+01  9.71728113E-01 -1.71902381E-02  9.71508261E-01
  13   13   13     H    1   --   3.14013885E+01  1.14050830E+00  4.66029644E-02  1.13861628E+00
  14   14   14     H    1   --   7.76818124E+01  1.00652160E+00 -3.14690189E-02  1.00661975E+00
  15   15   15     H    1   --   3.36348597E+01  1.10348706E+00  1.17923457E-02  1.10182983E+00
  16   16   16     H    1   --   5.68138603E+01  9.68374908E-01 -2.40751637E-02  9.68192821E-01
  17   17   17     H    1   --   8.62508373E+01  1.00036956E+00 -3.95070526E-03  1.00034535E+00
  18   18   18     H    1   --   8.84208482E+01  1.00018048E+00 -1.23900162E-04  1.00010083E+00
  19   19   19     H    1   --   8.60243316E+01  9.99396949E-01 -7.50471509E-04  9.99381404E-01
  20   20   20     H    1   --   7.76236809E+01  1.00100732E+00 -6.70489193E-03  1.00105930E+00
  21   21   21     H    1   --   8.50381743E+01  9.99928864E-01 -3.05760095E-03  9.99854849E-01
  22   22   22     H    1   --   8.89746614E+01  9.98359217E-01 -1.84971738E-04  9.98332144E-01
  23   23   23     H    1   --   8.91458895E+01  1.00120679E+00  4.06878756E-04  1.00112995E+00
  24   24   24     H    1   --   5.49492606E+01  9.72304359E-01 -2.06673919E-02  9.72075576E-01
  25   25   25     H    1   --   6.84774037E+01  9.94962827E-01 -2.32748103E-02  9.95033030E-01
  26   26   26     H    1   --   3.42835570E+01  1.13197519E+00 -7.04375713E-02  1.13050943E+00
  27   27   27     H    1   --   3.22672244E+01  1.14660100E+00 -2.62544570E-03  1.14478295E+00
  28   28   28     H    1   --   2.14668478E+01  1.11711941E+00  2.36031686E-01  1.11449529E+00
  29   29   29     H    1   --   8.20374080E+01  9.98770970E-01  3.13374606E-03  9.98822441E-01
  30   30   30     H    1   --   3.15610214E+01  1.14702435E+00  1.72509799E-02  1.14512960E+00
  31   31   31     Si   14  --   1.01139009E+02  1.39801592E+01 -3.61717416E-02  4.04753362E+00
  32   32   32     Si   14  --   1.00871859E+02  1.43831035E+01 -1.87924664E-02  4.06710270E+00
  33   33   33     Si   14  --   1.05695693E+02  1.37872161E+01 -5.68732824E-02  4.01888284E+00
  34   34   34     Sc   21  --   1.47392905E+02  2.00210899E+01  3.84224796E-01  1.07144711E+01
  35   35   35     Sc   21  --   1.44804135E+02  2.04750384E+01  3.00982580E-01  1.06965798E+01
  36   36   36     Ti   22  --   1.21330303E+02  2.10088564E+01 -1.99562007E-01  1.18635964E+01
  37   37   37     Ti   22  --   1.01402615E+02  2.11523115E+01 -3.79469984E-01  1.19095590E+01
  38   38   38     Ti   22  --   1.18901108E+02  2.12194175E+01 -3.55518999E-01  1.18114222E+01
------------------------------------------------------------------------------------------------
  Sum                            2.88831488E+03  1.76915314E+02  1.94695926E-11  1.00000001E+02
```

critic2 took 29.3 s, reading the grids included, with 16 threads (Intel(R) Xeon(R) Processor).

| Element | Valence | Mean N | Hirshfeld charge (e) | Bader charge (e) |
| --- | --- | --- | --- | --- |
| Sc | 11 | 10.706 | +0.294 | +1.625 |
| Ti | 12 | 11.862 | +0.138 | +1.378 |
| Si | 4 | 4.045 | -0.045 | -0.792 |
| H | 1 | 1.029 | -0.029 | -0.167 |

The nominal charges are oxidation states that were assumed with the composition, and not calculated, so they need not be this structure's. Against them the mean Bader charges are Sc +1.63 for +3 (54%), Ti +1.38 for +4 (34%), Si -0.79 for +4 (the opposite sign) and H -0.17 for -1 (17%).

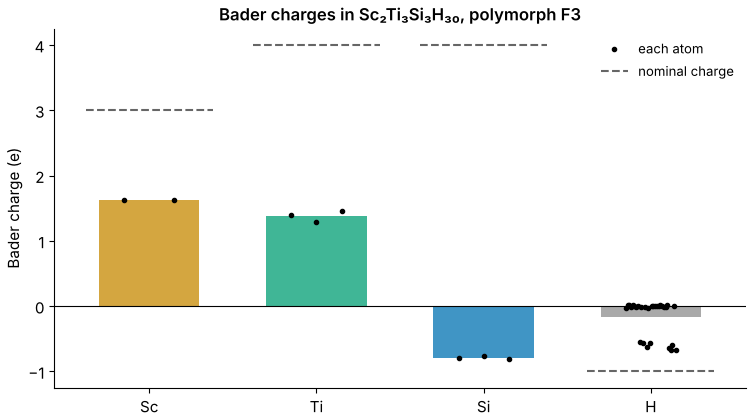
The Bader charge of each atom (dots) and each element's mean (bars), with the assumed nominal charges (dashed).

Neighbours are pairs with no third atom in the sphere that they span, and within 1.2 times either atom's nearest distance, with each distance scaled by the two covalent radii. A contact with under a fifth of the density of the densest one between the same elements is left out, as is one whose line dips twice. Along each pair's straight line the density of all electrons was interpolated, and its least value found. That lies close to the bond critical point of an unbent bond. It is low where closed shells touch, and higher where electrons are shared. Its place divides the distance into two radii.

| Pair | Distance (Å) | In the cell | Least density (e/Å³) | First radius (Å) | Second radius (Å) |
| --- | --- | --- | --- | --- | --- |
| H23–H3 | 0.743 | 1 | 1.849 | 0.37 | 0.37 |
| H2–H7 | 0.744 | 1 | 1.848 | 0.37 | 0.37 |
| H17–H22 | 0.744 | 1 | 1.845 | 0.37 | 0.37 |
| H18–H8 | 0.744 | 1 | 1.848 | 0.37 | 0.37 |
| H19–H6 | 0.744 | 1 | 1.846 | 0.37 | 0.37 |
| H20–H29 | 0.744 | 1 | 1.847 | 0.37 | 0.37 |
| H21–H4 | 0.744 | 1 | 1.848 | 0.37 | 0.37 |
| H1–H25 | 0.747 | 1 | 1.828 | 0.38 | 0.37 |
| H14–H5 | 0.747 | 1 | 1.830 | 0.38 | 0.37 |
| H10–H16 | 0.757 | 1 | 1.788 | 0.38 | 0.38 |
| H12–H24 | 0.762 | 1 | 1.767 | 0.38 | 0.38 |
| Si1–Si2 | 2.381 | 1 | 0.526 | 1.21 | 1.17 |
| Ti2–H11 | 1.823 | 1 | 0.430 | 1.09 | 0.73 |
| Ti2–H11 | 1.824 | 1 | 0.429 | 1.09 | 0.73 |
| Ti3–H11 | 1.862 | 1 | 0.409 | 1.10 | 0.76 |
| Ti2–H28 | 1.863 | 1 | 0.387 | 1.10 | 0.76 |
| Ti1–H30 | 1.881 | 1 | 0.391 | 1.11 | 0.77 |
| Ti1–H27 | 1.893 | 1 | 0.380 | 1.10 | 0.80 |
| Ti1–H15 | 1.906 | 2 | 0.375 | 1.12 | 0.78 |
| Ti3–H26 | 1.915 | 1 | 0.378 | 1.13 | 0.79 |
| Ti3–H9 | 1.915 | 2 | 0.370 | 1.13 | 0.79 |
| Ti3–H13 | 1.920 | 1 | 0.352 | 1.11 | 0.81 |
| Ti3–H28 | 1.942 | 1 | 0.338 | 1.13 | 0.82 |
| Ti3–H28 | 1.946 | 1 | 0.335 | 1.13 | 0.82 |
| Ti2–Si2 | 2.575 | 1 | 0.335 | 1.24 | 1.34 |
| Ti2–Si2 | 2.576 | 1 | 0.335 | 1.24 | 1.34 |
| Ti2–Si3 | 2.624 | 1 | 0.307 | 1.23 | 1.39 |
| Ti2–Si3 | 2.629 | 1 | 0.318 | 1.21 | 1.42 |
| Ti2–Si1 | 2.643 | 1 | 0.287 | 1.24 | 1.40 |
| Ti2–Si1 | 2.645 | 1 | 0.286 | 1.24 | 1.40 |
| Ti1–Si1 | 2.674 | 2 | 0.276 | 1.23 | 1.44 |
| Ti1–Si2 | 2.678 | 1 | 0.277 | 1.23 | 1.45 |
| Ti1–Si2 | 2.679 | 1 | 0.277 | 1.23 | 1.45 |
| Ti3–Si3 | 2.731 | 1 | 0.263 | 1.28 | 1.45 |
| Ti3–Si3 | 2.734 | 1 | 0.263 | 1.28 | 1.45 |
| Sc2–H13 | 1.954 | 1 | 0.345 | 1.13 | 0.82 |
| Sc2–H13 | 1.963 | 1 | 0.338 | 1.14 | 0.82 |
| Sc1–H30 | 1.990 | 1 | 0.316 | 1.15 | 0.84 |
| Sc1–H30 | 1.992 | 1 | 0.315 | 1.16 | 0.84 |
| Sc1–H27 | 2.004 | 1 | 0.307 | 1.16 | 0.84 |
| Sc1–H27 | 2.008 | 1 | 0.305 | 1.16 | 0.84 |
| Sc2–H28 | 2.023 | 1 | 0.280 | 1.17 | 0.85 |
| Sc2–H9 | 2.071 | 1 | 0.268 | 1.18 | 0.89 |
| Sc2–H26 | 2.082 | 1 | 0.269 | 1.19 | 0.90 |
| Sc2–H26 | 2.090 | 1 | 0.264 | 1.19 | 0.90 |
| Sc1–H24 | 2.260 | 1 | 0.157 | 1.24 | 1.02 |
| Sc1–H12 | 2.261 | 1 | 0.157 | 1.24 | 1.02 |
| Sc2–H16 | 2.324 | 1 | 0.136 | 1.28 | 1.05 |
| Sc2–H10 | 2.331 | 1 | 0.135 | 1.28 | 1.05 |
| Sc2–Si3 | 2.693 | 1 | 0.259 | 1.24 | 1.45 |
| Sc1–Si1 | 2.705 | 1 | 0.249 | 1.24 | 1.46 |
| Sc1–Si2 | 2.737 | 1 | 0.240 | 1.26 | 1.48 |
| Ti1–Ti2 | 3.132 | 1 | 0.201 | 1.60 | 1.53 |

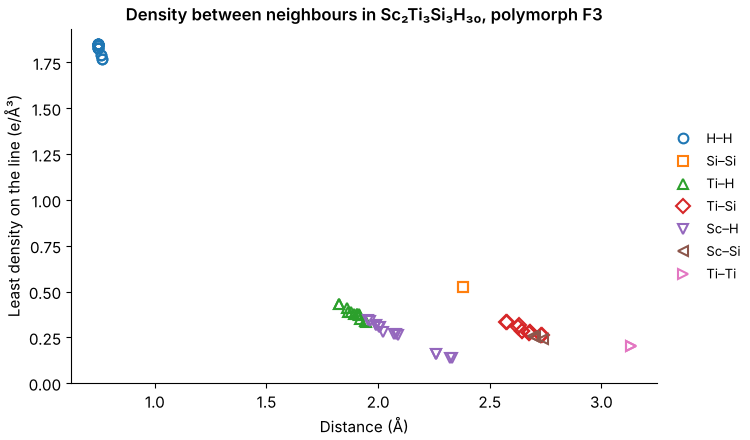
The least electron density on the straight line between each pair of neighbours, against their distance.

This is the density in e/Å³ along the densest contact of each pair of elements, against the share of the way from the first atom to the second.

| Share | H–H, 0.74 Å | Si–Si, 2.38 Å | Ti–H, 1.82 Å | Ti–Si, 2.57 Å | Sc–H, 1.95 Å | Sc–Si, 2.69 Å | Ti–Ti, 3.13 Å |
| --- | --- | --- | --- | --- | --- | --- | --- |
| 0.15 | 2.39 | 9.97 | 16.7 | 9.68 | 12.8 | 7.23 | 7.04 |
| 0.20 | 2.22 | 2.57 | 10.1 | 5.75 | 7.61 | 4.43 | 3.01 |
| 0.25 | 2.09 | 0.937 | 7.45 | 2.77 | 5.6 | 2.16 | 1.15 |
| 0.30 | 2 | 0.621 | 4.76 | 1.28 | 3.56 | 0.982 | 0.49 |
| 0.35 | 1.93 | 0.563 | 2.79 | 0.645 | 2.08 | 0.482 | 0.285 |
| 0.40 | 1.88 | 0.543 | 1.6 | 0.41 | 1.17 | 0.305 | 0.225 |
| 0.45 | 1.86 | 0.531 | 0.94 | 0.341 | 0.683 | 0.26 | 0.206 |
| 0.50 | 1.85 | 0.526 | 0.609 | 0.339 | 0.449 | 0.27 | 0.201 |
| 0.55 | 1.86 | 0.527 | 0.467 | 0.366 | 0.358 | 0.306 | 0.202 |
| 0.60 | 1.88 | 0.536 | 0.43 | 0.407 | 0.348 | 0.357 | 0.214 |
| 0.65 | 1.93 | 0.553 | 0.458 | 0.455 | 0.387 | 0.415 | 0.266 |
| 0.70 | 2 | 0.61 | 0.535 | 0.514 | 0.467 | 0.478 | 0.454 |
| 0.75 | 2.1 | 0.927 | 0.668 | 0.694 | 0.599 | 0.612 | 1.08 |
| 0.80 | 2.23 | 2.56 | 0.865 | 1.71 | 0.796 | 1.36 | 2.89 |
| 0.85 | 2.39 | 9.96 | 1.15 | 7.07 | 1.08 | 5.74 | 6.81 |

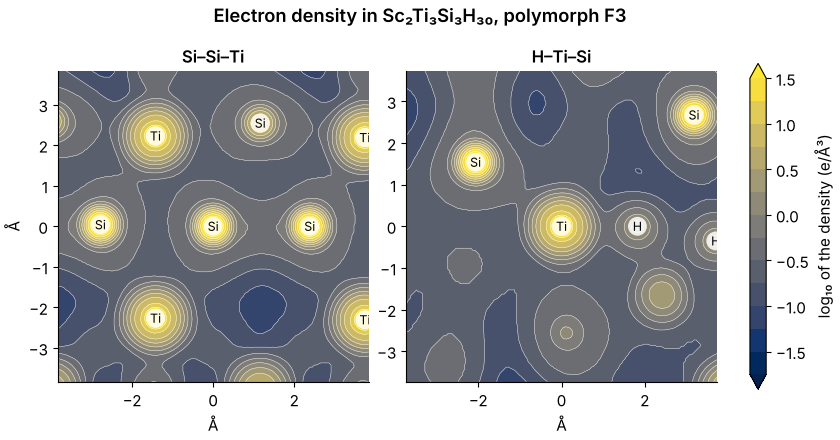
The density of all electrons in planes through Si–Si–Ti and H–Ti–Si, with contours a quarter of a decade apart. Atoms within 0.35 Å of a plane are labelled.

The electron localisation function, ELF, is near 1 where electrons pair, 0.5 in a uniform gas, and near 0 between closed shells. It was found from the smooth valence orbitals on a grid of 20×32×160 points, so it is only qualitative near a nucleus, and means nothing inside the cores. These are its values along the same lines.

| Share | H–H | Si–Si | Ti–H | Ti–Si | Sc–H | Sc–Si | Ti–Ti |
| --- | --- | --- | --- | --- | --- | --- | --- |
| 0.25 | 1.00 | 0.70 | 0.82 | 0.76 | 0.85 | 0.78 | 0.50 |
| 0.30 | 1.00 | 0.82 | 0.82 | 0.53 | 0.84 | 0.51 | 0.21 |
| 0.35 | 1.00 | 0.87 | 0.74 | 0.27 | 0.77 | 0.22 | 0.14 |
| 0.40 | 1.00 | 0.89 | 0.57 | 0.19 | 0.58 | 0.12 | 0.21 |
| 0.45 | 1.00 | 0.90 | 0.35 | 0.27 | 0.32 | 0.18 | 0.34 |
| 0.50 | 1.00 | 0.90 | 0.20 | 0.47 | 0.16 | 0.41 | 0.38 |
| 0.55 | 1.00 | 0.89 | 0.16 | 0.67 | 0.14 | 0.63 | 0.30 |
| 0.60 | 1.00 | 0.89 | 0.24 | 0.77 | 0.27 | 0.74 | 0.16 |
| 0.65 | 1.00 | 0.86 | 0.46 | 0.79 | 0.57 | 0.77 | 0.10 |
| 0.70 | 1.00 | 0.80 | 0.73 | 0.76 | 0.85 | 0.75 | 0.15 |
| 0.75 | 1.00 | 0.68 | 0.92 | 0.68 | 0.97 | 0.67 | 0.43 |

| Pair | Mean ELF where the density is least |
| --- | --- |
| H–H | 1.00 |
| Si–Si | 0.90 |
| Ti–H | 0.22 |
| Ti–Si | 0.31 |
| Sc–H | 0.13 |
| Sc–Si | 0.20 |
| Ti–Ti | 0.38 |

Only the outer shell of Si counts in this ELF, which raises it beside that element even where a bond is ionic. A high value there doesn't show covalent bonding.

Its maxima above 0.6 that lie over 0.45 Å from every nucleus mark bonding pairs, lone pairs, or the closed outer shell of an anion or a cation. One this close to a heavy atom can lie inside its core. In a void with almost no density the function is unreliable. Those over 0.5 Å beyond the nearest atom's covalent radius aren't listed. This is the highest beside each site.

| Nearest site | ELF | Fractional position | Distance (Å) | Next nearest | Its distance (Å) |
| --- | --- | --- | --- | --- | --- |
| H6 | 1.00 | 0.600 0.969 0.062 | 0.55 | H19 | 0.77 |
| H19 | 1.00 | 0.600 0.938 0.081 | 0.66 | H6 | 0.69 |
| H3 | 1.00 | 0.600 0.625 0.269 | 0.59 | H23 | 0.79 |
| H2 | 1.00 | 0.600 0.594 0.388 | 0.46 | H7 | 0.59 |
| H4 | 1.00 | 0.600 0.531 0.150 | 0.53 | H21 | 0.76 |
| H7 | 1.00 | 0.600 0.562 0.394 | 0.50 | H2 | 0.62 |
| H23 | 1.00 | 0.600 0.562 0.269 | 0.51 | H3 | 0.52 |
| H21 | 1.00 | 0.550 0.438 0.144 | 0.53 | H4 | 0.67 |

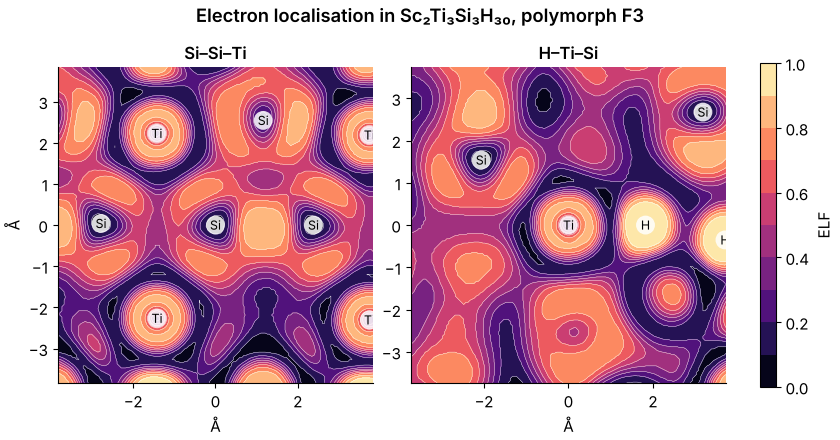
The electron localisation function of the valence electrons in planes through Si–Si–Ti and H–Ti–Si. Atoms within 0.35 Å of a plane are labelled, and values inside their cores mean nothing. Any specks or ragged edges where the density is low are numerical noise.

VASP averages an electron's electrostatic energy in the smooth density over a small sphere round each nucleus. Between atoms of one element, a lower energy tends to bind the core electrons more tightly. It isn't a core level, which also feels exchange and correlation, and the true shape of the atom's own shells inside its sphere. So calculated core levels can split by more or less. These are VASP's values in eV, with the atoms in order of atomic number.

```
 average (electrostatic) potential at core
       1 -36.2944       2 -36.5837       3 -36.4922       4 -36.5034       5 -36.0984
       6 -36.4742       7 -36.5887       8 -36.4964       9 -34.7013      10 -37.3693
      11 -35.2449      12 -37.3298      13 -34.7995      14 -36.1082      15 -34.2008
      16 -37.3746      17 -36.5781      18 -36.4971      19 -36.4750      20 -36.4282
      21 -36.5067      22 -36.5736      23 -36.4953      24 -37.3311      25 -36.2927
      26 -34.3318      27 -34.4071      28 -35.6012      29 -36.4146      30 -34.5188
      31 -90.1229      32 -89.9625      33 -90.1100      34-106.0792      35-106.1736
      36-107.3382      37-106.7320      38-107.6535
```

| Site | Energy at the core (eV) | Below the element's mean (eV) | Madelung potential of the Bader charges (V) | Of the nominal charges (V) |
| --- | --- | --- | --- | --- |
| Sc1 | -106.079 | -0.05 | -12.55 | +249.56 |
| Sc2 | -106.174 | +0.05 | -13.93 | +208.56 |
| Ti1 | -107.338 | +0.10 | -11.43 | +328.78 |
| Ti2 | -106.732 | -0.51 | -13.15 | +436.02 |
| Ti3 | -107.653 | +0.41 | -14.12 | +278.23 |
| Si1 | -90.123 | +0.06 | +7.06 | +441.43 |
| Si2 | -89.963 | -0.10 | +6.70 | +441.88 |
| Si3 | -90.110 | +0.04 | +6.47 | +421.12 |
| H1 | -36.294 | +0.19 | -1.25 | -129.97 |
| H2 | -36.584 | +0.48 | -1.75 | -236.41 |
| H3 | -36.492 | +0.39 | -1.41 | -351.11 |
| H4 | -36.503 | +0.40 | -0.78 | -333.68 |
| H5 | -36.098 | -0.01 | -1.33 | -29.60 |
| H6 | -36.474 | +0.37 | -0.93 | -264.39 |
| H7 | -36.589 | +0.48 | -1.15 | -218.00 |
| H8 | -36.496 | +0.39 | -1.15 | -358.70 |
| H9 | -34.701 | -1.40 | +8.53 | +232.62 |
| H10 | -37.369 | +1.27 | -0.15 | -13.12 |
| H11 | -35.245 | -0.86 | +9.77 | +449.41 |
| H12 | -37.330 | +1.23 | +0.94 | +23.00 |
| H13 | -34.800 | -1.30 | +10.58 | +199.04 |
| H14 | -36.108 | 0.00 | -0.19 | -99.01 |
| H15 | -34.201 | -1.90 | +9.72 | +273.28 |
| H16 | -37.375 | +1.27 | -0.50 | -15.05 |
| H17 | -36.578 | +0.47 | -1.34 | -286.16 |
| H18 | -36.497 | +0.39 | -1.03 | -357.08 |
| H19 | -36.475 | +0.37 | -0.91 | -289.70 |
| H20 | -36.428 | +0.32 | -0.66 | -190.85 |
| H21 | -36.507 | +0.40 | -1.21 | -343.42 |
| H22 | -36.574 | +0.47 | -1.43 | -302.01 |
| H23 | -36.495 | +0.39 | -1.02 | -341.02 |
| H24 | -37.331 | +1.23 | +1.06 | +22.88 |
| H25 | -36.293 | +0.19 | -2.19 | -65.18 |
| H26 | -34.332 | -1.77 | +9.84 | +200.52 |
| H27 | -34.407 | -1.70 | +12.30 | +250.28 |
| H28 | -35.601 | -0.50 | +11.01 | +368.44 |
| H29 | -36.415 | +0.31 | -0.89 | -216.67 |
| H30 | -34.519 | -1.58 | +12.32 | +254.13 |

The Madelung potentials are Ewald sums over point charges at the other nuclei. A higher one binds electrons more tightly, but it leaves out the atom's own charge and the shapes of its neighbours, so it need not follow small shifts. Their energy, E = ½ Σ qV, is -2.17 eV per atom with the Bader charges and 170.15 with the nominal ones.

## Optical properties of Sc2Ti3Si3H30 in polymorph F3

Values are for ordering F3-1 (P1) alone. It stands for 100% of this polymorph's weight at 300 K, which includes any orderings that have no DFT of their own.

#### Set-up

The cell has 38 atoms, and these vectors in Å, which fix the axes x, y and z and all fractional coordinates: a₁ = (3.2223, 0.0009, -0.0006); a₂ = (-0.0010, 5.1622, -0.0027); a₃ = (-0.4343, -0.9970, 25.7311). The ground state is that of r²SCAN+rVV10 in VASP, at 600 eV on a 10×7×2 mesh, with 100 valence electrons.

```
       N       E                     dE             d eps       ncg     rms          rms(c)
DAV:   1    -0.207969168083E+03   -0.20797E+03   -0.48772E+00 21016   0.162E+01    0.563E+00
DAV:   2    -0.209225943242E+03   -0.12568E+01   -0.13929E+01 22528   0.288E+01    0.906E+00
DAV:   3    -0.207535680652E+03    0.16903E+01   -0.80122E+00 20728   0.162E+01    0.541E+00
DAV:   4    -0.207060709466E+03    0.47497E+00   -0.29745E+00 21432   0.693E+00    0.233E+00
DAV:   5    -0.207060993442E+03   -0.28398E-03   -0.20808E-01 21472   0.284E+00    0.163E+00
DAV:   6    -0.207061797548E+03   -0.80411E-03   -0.16815E-01 22400   0.279E+00    0.814E-01
DAV:   7    -0.207055694336E+03    0.61032E-02   -0.79032E-02 21936   0.258E+00    0.642E-01
DAV:   8    -0.207050037295E+03    0.56570E-02   -0.14968E-02 21536   0.123E+00    0.136E-01
DAV:   9    -0.207049928127E+03    0.10917E-03   -0.40585E-03 21816   0.419E-01    0.737E-02
DAV:  10    -0.207049745683E+03    0.18244E-03   -0.53781E-04 21832   0.156E-01    0.506E-02
DAV:  11    -0.207049402994E+03    0.34269E-03   -0.25572E-04 20048   0.128E-01    0.236E-02
DAV:  12    -0.207049386349E+03    0.16645E-04   -0.19645E-04 18776   0.731E-02    0.178E-02
DAV:  13    -0.207049364264E+03    0.22085E-04   -0.13544E-05 13800   0.520E-02    0.505E-03
DAV:  14    -0.207049358797E+03    0.54672E-05   -0.43369E-05 17168   0.376E-02
   1 F= -.20704936E+03 E0= -.20703925E+03  d E =-.202147E-01
```

Its density was then held while many empty bands were found on other meshes. ε₂ is the sum of the squared dipoles of all the vertical transitions at each energy, broadened by Gaussians of 0.2 eV, and ε₁ follows from it by the Kramers–Kronig relation. This treats electrons and holes as independent, so it has no excitons, no local fields and no transitions that need a phonon. These are the optical run's main settings.

```
ENCUT = 600
NBANDS = 181
ISMEAR = 0
SIGMA = 0.2
METAGGA = R2SCAN
LUSE_VDW = True
BPARAM = 11.95
CPARAM = 0.0093
ICHARG = 11
LOPTICS = True
OMEGAMAX = 120
NEDOS = 12001
CSHIFT = 0.01
```

#### Convergence

Bands cross the Fermi level, so there is no gap, and the free electrons screen light with a plasma energy ωp, which their velocities at the Fermi level set. The run has no spin. Magnetic order or a larger cell, which it doesn't allow, could open a gap. A run is complete up to its top band's lowest level, measured from the Fermi level, and VASP rounds the number of bands up to suit its processors.

On the 15×10×2 mesh VASP gives this tensor of ωp², in eV²:

```
 plasma frequency squared (from intraband transitions)
       4.721      -0.035      -0.001
      -0.035       0.776      -0.000
      -0.001      -0.000       0.000
```

On the 16×10×2 mesh VASP gives this tensor of ωp², in eV²:

```
 plasma frequency squared (from intraband transitions)
       4.765      -0.035      -0.001
      -0.035       0.777      -0.000
      -0.001      -0.000       0.000
```

On the 17×11×2 mesh VASP gives this tensor of ωp², in eV²:

```
 plasma frequency squared (from intraband transitions)
       4.693      -0.035      -0.001
      -0.035       0.780      -0.000
      -0.001      -0.000       0.000
```

| Mesh | Distinct points | Bands | Complete to (eV) | ωp² along x (eV²) | Along y | Along z |
| --- | --- | --- | --- | --- | --- | --- |
| 15×10×2 | 152 | 192 | 22.04 | 4.72 | 0.78 | 0.00 |
| 16×10×2 | 164 | 192 | 22.22 | 4.76 | 0.78 | 0.00 |
| 17×11×2 | 188 | 192 | 22.17 | 4.69 | 0.78 | 0.00 |

A metal's sums are rough, so the meshes are averaged. The free electrons add −ωp² / (ω (ω + iγ)) to the tensor, with an assumed damping γ of 0.1 eV. VASP's mean ωp² is 1.835 eV², whose root is 1.35 eV. That is rough, and its filling is smeared by 0.2 eV. The calculation of the carriers, which interpolates the bands to a far denser mesh, gave principal plasma energies of under 0.01, 0.814 and 2.259 eV. Those are used from here on, along their own axes: under 0.01 eV along (0.00, 0.00, 1.00), 0.814 eV along (0.01, 1.00, 0.00) and 2.259 eV along (1.00, -0.01, 0.00).

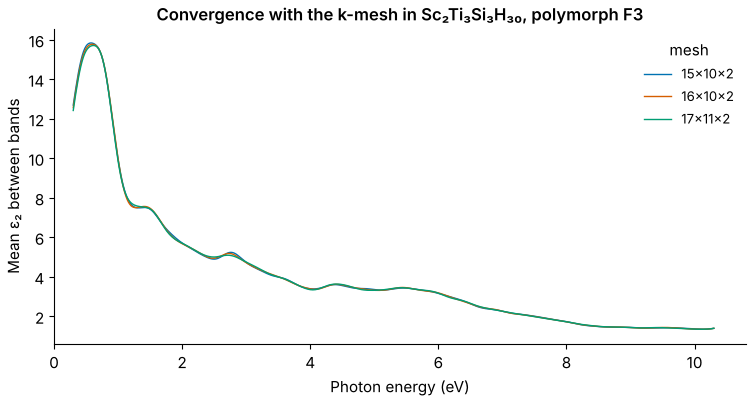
The mean ε₂ of transitions between bands on each k-mesh, as calculated, with no shift and no further smoothing.

#### The spectrum

 These are rows of VASP's imaginary part, every 0.1 eV and then every 0.5, on the 17×11×2 mesh, which has only the transitions between bands.

```
  frequency dependent IMAGINARY DIELECTRIC FUNCTION (independent particle, no local field effects) density-density
     E(ev)      X         Y         Z
    0.100000   14.559808    2.719454    0.632169
    0.200000   22.202813    5.635736    1.833252
    0.300000   24.788346    8.565673    3.909417
    0.400000   25.736353   10.715356    6.702648
    0.500000   24.738239   11.713228    9.860006
    0.600000   21.738153   12.416362   12.970327
    0.700000   18.023413   13.426771   15.114457
    0.800000   14.340167   13.806986   15.113661
    0.900000   11.086320   12.639276   12.927435
    1.000000    8.795785   10.677972   10.100857
    1.100000    7.596669    9.233587    8.225396
    1.200000    7.034759    8.580957    7.644823
    1.300000    6.761771    8.260874    7.720257
    1.400000    6.811414    8.076261    7.710405
    1.500000    7.005309    8.025505    7.280066
    1.600000    6.934740    7.894014    6.492726
    1.700000    6.566329    7.565842    5.661553
    1.800000    6.121266    7.224794    5.118355
    1.900000    5.652175    7.050365    4.930429
    2.000000    5.142272    7.034885    4.923267
    2.100000    4.673752    7.014809    4.909100
    2.200000    4.399284    6.804657    4.820481
    2.300000    4.403938    6.387129    4.703972
    2.400000    4.571666    5.926460    4.631791
    2.500000    4.737476    5.623445    4.645546
    2.600000    4.817537    5.573439    4.742423
    2.700000    4.694429    5.715309    4.867412
    2.800000    4.361919    5.846978    4.939775
    2.900000    4.088784    5.728531    4.917785
    3.000000    4.062012    5.335703    4.840762
    3.100000    4.120126    4.867523    4.775324
    3.200000    4.060247    4.450215    4.738999
    3.300000    3.888531    4.105224    4.724338
    3.400000    3.685267    3.866045    4.744164
    3.500000    3.489363    3.744937    4.757502
    3.600000    3.322423    3.688411    4.660828
    3.700000    3.209674    3.596373    4.434278
    3.800000    3.162739    3.438009    4.155145
    3.900000    3.137745    3.287764    3.895415
    4.000000    3.091062    3.236264    3.717551
    4.100000    3.098410    3.348760    3.633689
    4.200000    3.242010    3.594382    3.579985
    4.300000    3.428364    3.796905    3.539473
    4.400000    3.533904    3.798103    3.566119
    4.500000    3.566932    3.623284    3.632167
    4.600000    3.568455    3.421470    3.608248
    4.700000    3.522892    3.318027    3.458148
    4.800000    3.424276    3.343141    3.287986
    4.900000    3.328585    3.451002    3.172936
    5.000000    3.282357    3.573738    3.092231
    5.100000    3.296565    3.671942    3.025184
    5.200000    3.369976    3.742980    2.991967
    5.300000    3.461695    3.787554    3.002374
    5.400000    3.508681    3.795416    3.036727
    5.500000    3.476867    3.763975    3.063893
    5.600000    3.361691    3.732699    3.070840
    5.700000    3.193557    3.755916    3.077618
    5.800000    3.026517    3.817985    3.092900
    5.900000    2.893654    3.826637    3.082980
    6.000000    2.783240    3.722780    3.012293
    6.100000    2.661324    3.562211    2.899284
    6.200000    2.545498    3.434028    2.798122
    6.300000    2.490679    3.338762    2.721895
    6.400000    2.482222    3.203268    2.632032
    6.500000    2.461600    3.000125    2.512604
    6.600000    2.428494    2.790017    2.393125
    6.700000    2.415092    2.636771    2.284723
    6.800000    2.422374    2.538985    2.174002
    6.900000    2.432427    2.450225    2.065633
    7.000000    2.440873    2.339135    1.972357
    7.100000    2.455156    2.215374    1.900492
    7.200000    2.464839    2.107271    1.846858
    7.300000    2.449198    2.025047    1.795991
    7.400000    2.405853    1.958611    1.742902
    7.500000    2.329590    1.915021    1.700504
    7.600000    2.206444    1.909203    1.673700
    7.700000    2.055598    1.922066    1.650715
    7.800000    1.924593    1.921544    1.623431
    7.900000    1.827673    1.900349    1.595506
    8.000000    1.737630    1.861136    1.567977
    8.100000    1.643639    1.802541    1.541283
    8.200000    1.566256    1.727228    1.525760
    8.300000    1.514697    1.642304    1.528291
    8.400000    1.469708    1.560553    1.540643
    8.500000    1.420934    1.495931    1.555254
    8.600000    1.387833    1.449306    1.573540
    8.700000    1.381803    1.411992    1.592418
    8.800000    1.388302    1.377002    1.603508
    8.900000    1.395415    1.336903    1.601883
    9.000000    1.405051    1.286541    1.591843
    9.100000    1.418448    1.235399    1.588340
    9.200000    1.431084    1.205439    1.603404
    9.300000    1.436122    1.204204    1.630218
    9.400000    1.431081    1.206468    1.651988
    9.500000    1.424506    1.181146    1.666907
    9.600000    1.420534    1.130844    1.685104
    9.700000    1.409955    1.082625    1.699820
    9.800000    1.390174    1.056697    1.691981
    9.900000    1.365779    1.056776    1.665502
   10.000000    1.333959    1.069822    1.646727
   10.100000    1.299092    1.080012    1.652309
   10.200000    1.283773    1.094373    1.680010
   10.300000    1.299858    1.147718    1.727023
   10.500000    1.344663    1.474401    1.905197
   11.000000    1.853107    2.627892    2.456930
   11.500000    2.258434    2.534172    2.555645
   12.000000    2.097564    1.548307    2.089826
   12.500000    1.562167    1.336117    1.430643
   13.000000    1.224704    1.140348    1.118439
   13.500000    0.993115    1.062046    1.003988
   14.000000    0.944717    0.919992    0.921009
   14.500000    0.858175    0.797045    0.847863
   15.000000    0.781972    0.740014    0.767145
   15.500000    0.687211    0.633243    0.692878
   16.000000    0.612236    0.610782    0.620850
   16.500000    0.537210    0.543658    0.582614
   17.000000    0.485043    0.506345    0.523567
   17.500000    0.453156    0.466164    0.456876
   18.000000    0.416421    0.430475    0.413055
   18.500000    0.367305    0.390339    0.363515
   19.000000    0.310563    0.360392    0.330396
   19.500000    0.285595    0.327010    0.310343
   20.000000    0.262137    0.302766    0.293683
   20.500000    0.235432    0.260811    0.263642
   21.000000    0.220685    0.231661    0.244752
   21.500000    0.210039    0.213202    0.229724
   22.000000    0.210991    0.194226    0.204291
```

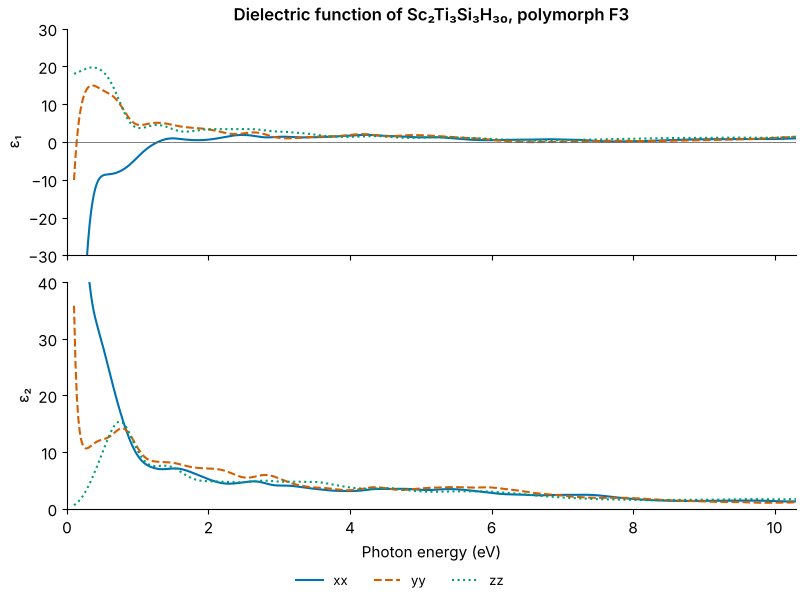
The real (top) and imaginary (bottom) diagonal parts of the dielectric tensor from independent transitions in r²SCAN+rVV10, with the free electrons' term. It is drawn from 0.1 eV, with the scales cut.

The table gives the tensor that results, in the axes above, each value as a mean over 0.02 eV. The complex index is n + ik = √ε, the absorption coefficient is α = 4πk/λ, and the reflectance face on is |(√ε − 1)/(√ε + 1)|². In the table n, k and α are those of the mean of the tensor's diagonal, and R is the mean over its three principal polarisations.

| Energy (eV) | ε₁ xx | ε₁ yy | ε₁ zz | ε₂ xx | ε₂ yy | ε₂ zz | n | k | α (1/µm) | R (%) |
| --- | --- | --- | --- | --- | --- | --- | --- | --- | --- | --- |
| 0.2 | -68.48 | 9.30 | 18.86 | 73.77 | 12.21 | 1.84 | 3.063 | 4.778 | 9.68 | 54.9 |
| 0.3 | -26.06 | 14.47 | 19.59 | 42.25 | 10.74 | 3.91 | 3.303 | 2.871 | 8.73 | 52.3 |
| 0.4 | -12.33 | 14.79 | 19.65 | 33.66 | 11.67 | 6.70 | 3.621 | 2.395 | 9.71 | 50.6 |
| 0.5 | -8.95 | 13.74 | 18.73 | 29.04 | 12.21 | 9.86 | 3.647 | 2.335 | 11.84 | 49.8 |
| 0.6 | -8.54 | 12.73 | 16.48 | 24.21 | 12.72 | 12.98 | 3.528 | 2.358 | 14.34 | 49.7 |
| 0.7 | -8.14 | 11.19 | 12.67 | 19.41 | 13.71 | 15.10 | 3.328 | 2.416 | 17.14 | 49.6 |
| 0.8 | -7.23 | 8.51 | 8.24 | 15.22 | 14.13 | 15.03 | 3.025 | 2.445 | 19.83 | 48.9 |
| 0.9 | -5.80 | 5.82 | 4.97 | 11.80 | 12.89 | 12.89 | 2.674 | 2.342 | 21.37 | 46.7 |
| 1.0 | -4.00 | 4.56 | 3.72 | 9.38 | 10.74 | 10.24 | 2.413 | 2.097 | 21.25 | 42.5 |
| 1.1 | -2.24 | 4.63 | 3.86 | 7.99 | 9.11 | 8.39 | 2.327 | 1.826 | 20.35 | 37.8 |
| 1.2 | -0.87 | 4.99 | 4.34 | 7.31 | 8.44 | 7.62 | 2.356 | 1.653 | 20.10 | 34.7 |
| 1.3 | 0.12 | 5.07 | 4.47 | 7.01 | 8.28 | 7.55 | 2.396 | 1.589 | 20.93 | 33.2 |
| 1.4 | 0.76 | 4.87 | 4.06 | 7.00 | 8.22 | 7.59 | 2.397 | 1.586 | 22.51 | 32.6 |
| 1.5 | 0.95 | 4.50 | 3.37 | 7.11 | 8.10 | 7.28 | 2.345 | 1.599 | 24.31 | 32.4 |
| 1.6 | 0.80 | 4.11 | 2.84 | 7.04 | 7.83 | 6.58 | 2.257 | 1.584 | 25.69 | 31.7 |
| 1.7 | 0.59 | 3.86 | 2.73 | 6.69 | 7.50 | 5.78 | 2.177 | 1.530 | 26.36 | 30.5 |
| 1.8 | 0.48 | 3.72 | 2.93 | 6.22 | 7.27 | 5.21 | 2.128 | 1.466 | 26.74 | 29.3 |
| 1.9 | 0.49 | 3.56 | 3.19 | 5.71 | 7.16 | 4.94 | 2.100 | 1.413 | 27.21 | 28.4 |
| 2.0 | 0.62 | 3.32 | 3.35 | 5.21 | 7.10 | 4.85 | 2.079 | 1.376 | 27.88 | 27.6 |
| 2.1 | 0.87 | 2.98 | 3.39 | 4.79 | 7.02 | 4.81 | 2.056 | 1.347 | 28.68 | 26.7 |
| 2.2 | 1.21 | 2.55 | 3.39 | 4.50 | 6.81 | 4.75 | 2.030 | 1.318 | 29.40 | 25.9 |
| 2.3 | 1.56 | 2.19 | 3.40 | 4.42 | 6.39 | 4.69 | 2.009 | 1.286 | 29.97 | 25.1 |
| 2.4 | 1.80 | 2.09 | 3.41 | 4.51 | 5.87 | 4.67 | 2.001 | 1.254 | 30.50 | 24.5 |
| 2.5 | 1.85 | 2.28 | 3.42 | 4.68 | 5.52 | 4.68 | 2.010 | 1.234 | 31.26 | 24.3 |
| 2.6 | 1.72 | 2.51 | 3.41 | 4.82 | 5.53 | 4.77 | 2.024 | 1.245 | 32.82 | 24.6 |
| 2.7 | 1.43 | 2.44 | 3.29 | 4.78 | 5.80 | 4.90 | 2.009 | 1.284 | 35.14 | 25.2 |
| 2.8 | 1.22 | 2.01 | 3.06 | 4.51 | 5.96 | 4.96 | 1.956 | 1.314 | 37.30 | 25.5 |
| 2.9 | 1.26 | 1.46 | 2.84 | 4.20 | 5.78 | 4.88 | 1.890 | 1.311 | 38.54 | 25.1 |
| 3.0 | 1.38 | 1.08 | 2.73 | 4.09 | 5.32 | 4.79 | 1.840 | 1.287 | 39.14 | 24.6 |
| 3.1 | 1.38 | 0.95 | 2.65 | 4.08 | 4.81 | 4.77 | 1.803 | 1.262 | 39.66 | 24.0 |
| 3.2 | 1.29 | 1.00 | 2.52 | 4.00 | 4.40 | 4.77 | 1.771 | 1.239 | 40.19 | 23.4 |
| 3.3 | 1.22 | 1.11 | 2.37 | 3.84 | 4.10 | 4.76 | 1.744 | 1.214 | 40.60 | 22.7 |
| 3.4 | 1.21 | 1.25 | 2.20 | 3.66 | 3.88 | 4.76 | 1.723 | 1.190 | 41.00 | 22.0 |
| 3.5 | 1.25 | 1.38 | 1.97 | 3.51 | 3.76 | 4.74 | 1.706 | 1.173 | 41.61 | 21.5 |
| 3.6 | 1.30 | 1.45 | 1.71 | 3.38 | 3.69 | 4.62 | 1.681 | 1.159 | 42.27 | 21.1 |
| 3.7 | 1.37 | 1.47 | 1.50 | 3.25 | 3.59 | 4.40 | 1.653 | 1.134 | 42.52 | 20.5 |
| 3.8 | 1.48 | 1.52 | 1.39 | 3.16 | 3.43 | 4.17 | 1.634 | 1.098 | 42.29 | 19.7 |
| 3.9 | 1.59 | 1.67 | 1.34 | 3.13 | 3.30 | 3.95 | 1.631 | 1.061 | 41.93 | 18.9 |
| 4.0 | 1.69 | 1.86 | 1.36 | 3.12 | 3.27 | 3.75 | 1.642 | 1.030 | 41.75 | 18.3 |
| 4.1 | 1.80 | 2.03 | 1.42 | 3.15 | 3.38 | 3.61 | 1.667 | 1.013 | 42.11 | 18.2 |
| 4.2 | 1.89 | 2.07 | 1.49 | 3.28 | 3.59 | 3.54 | 1.693 | 1.024 | 43.58 | 18.5 |
| 4.3 | 1.84 | 1.93 | 1.55 | 3.43 | 3.77 | 3.53 | 1.698 | 1.053 | 45.91 | 19.1 |
| 4.4 | 1.72 | 1.69 | 1.55 | 3.50 | 3.78 | 3.59 | 1.678 | 1.079 | 48.11 | 19.5 |
| 4.5 | 1.62 | 1.53 | 1.45 | 3.49 | 3.62 | 3.64 | 1.648 | 1.088 | 49.62 | 19.6 |
| 4.6 | 1.57 | 1.52 | 1.27 | 3.49 | 3.43 | 3.61 | 1.621 | 1.083 | 50.49 | 19.4 |
| 4.7 | 1.49 | 1.64 | 1.13 | 3.52 | 3.32 | 3.47 | 1.603 | 1.072 | 51.06 | 19.1 |
| 4.8 | 1.37 | 1.77 | 1.08 | 3.51 | 3.35 | 3.30 | 1.593 | 1.063 | 51.70 | 19.0 |
| 4.9 | 1.27 | 1.82 | 1.10 | 3.44 | 3.46 | 3.16 | 1.586 | 1.058 | 52.53 | 18.8 |
| 5.0 | 1.23 | 1.79 | 1.14 | 3.34 | 3.58 | 3.06 | 1.580 | 1.054 | 53.41 | 18.7 |
| 5.1 | 1.26 | 1.70 | 1.19 | 3.30 | 3.67 | 3.00 | 1.579 | 1.053 | 54.43 | 18.6 |
| 5.2 | 1.27 | 1.60 | 1.25 | 3.34 | 3.73 | 2.99 | 1.580 | 1.061 | 55.90 | 18.8 |
| 5.3 | 1.20 | 1.50 | 1.27 | 3.43 | 3.77 | 3.02 | 1.577 | 1.079 | 57.99 | 19.2 |
| 5.4 | 1.05 | 1.37 | 1.25 | 3.47 | 3.81 | 3.06 | 1.561 | 1.103 | 60.38 | 19.7 |
| 5.5 | 0.87 | 1.22 | 1.19 | 3.43 | 3.81 | 3.08 | 1.533 | 1.121 | 62.51 | 20.1 |
| 5.6 | 0.72 | 1.10 | 1.13 | 3.34 | 3.76 | 3.08 | 1.502 | 1.129 | 64.10 | 20.3 |
| 5.7 | 0.60 | 1.02 | 1.06 | 3.22 | 3.72 | 3.08 | 1.476 | 1.132 | 65.42 | 20.4 |
| 5.8 | 0.51 | 0.94 | 0.98 | 3.08 | 3.75 | 3.08 | 1.451 | 1.138 | 66.89 | 20.6 |
| 5.9 | 0.47 | 0.78 | 0.87 | 2.92 | 3.78 | 3.06 | 1.420 | 1.145 | 68.49 | 20.8 |
| 6.0 | 0.47 | 0.56 | 0.75 | 2.77 | 3.75 | 3.00 | 1.383 | 1.148 | 69.79 | 20.9 |
| 6.1 | 0.50 | 0.37 | 0.66 | 2.65 | 3.62 | 2.91 | 1.344 | 1.139 | 70.44 | 20.7 |
| 6.2 | 0.55 | 0.23 | 0.59 | 2.57 | 3.48 | 2.82 | 1.313 | 1.125 | 70.71 | 20.5 |
| 6.3 | 0.59 | 0.12 | 0.53 | 2.52 | 3.33 | 2.73 | 1.286 | 1.113 | 71.06 | 20.3 |
| 6.4 | 0.60 | 0.02 | 0.47 | 2.49 | 3.17 | 2.63 | 1.255 | 1.101 | 71.42 | 20.2 |
| 6.5 | 0.61 | -0.05 | 0.42 | 2.44 | 2.98 | 2.51 | 1.223 | 1.081 | 71.22 | 19.9 |
| 6.6 | 0.64 | -0.05 | 0.40 | 2.38 | 2.79 | 2.39 | 1.198 | 1.052 | 70.37 | 19.4 |
| 6.7 | 0.70 | -0.02 | 0.40 | 2.37 | 2.66 | 2.27 | 1.187 | 1.024 | 69.56 | 18.7 |
| 6.8 | 0.73 | -0.01 | 0.42 | 2.41 | 2.56 | 2.16 | 1.180 | 1.007 | 69.40 | 18.3 |
| 6.9 | 0.70 | -0.03 | 0.44 | 2.44 | 2.47 | 2.07 | 1.168 | 0.996 | 69.64 | 18.1 |
| 7.0 | 0.65 | -0.04 | 0.48 | 2.45 | 2.33 | 1.99 | 1.151 | 0.980 | 69.54 | 17.8 |
| 7.1 | 0.61 | 0.00 | 0.51 | 2.44 | 2.19 | 1.92 | 1.138 | 0.959 | 69.02 | 17.3 |
| 7.2 | 0.57 | 0.07 | 0.55 | 2.46 | 2.08 | 1.86 | 1.132 | 0.942 | 68.72 | 16.8 |
| 7.3 | 0.49 | 0.14 | 0.58 | 2.47 | 2.01 | 1.80 | 1.125 | 0.930 | 68.80 | 16.5 |
| 7.4 | 0.37 | 0.20 | 0.62 | 2.44 | 1.96 | 1.74 | 1.114 | 0.918 | 68.88 | 16.1 |
| 7.5 | 0.25 | 0.27 | 0.67 | 2.37 | 1.92 | 1.69 | 1.102 | 0.905 | 68.76 | 15.8 |
| 7.6 | 0.15 | 0.32 | 0.72 | 2.24 | 1.92 | 1.67 | 1.090 | 0.890 | 68.56 | 15.6 |
| 7.7 | 0.11 | 0.34 | 0.75 | 2.09 | 1.93 | 1.65 | 1.079 | 0.875 | 68.25 | 15.3 |
| 7.8 | 0.11 | 0.32 | 0.78 | 1.94 | 1.93 | 1.62 | 1.068 | 0.857 | 67.77 | 15.0 |
| 7.9 | 0.15 | 0.29 | 0.81 | 1.83 | 1.91 | 1.60 | 1.059 | 0.840 | 67.27 | 14.6 |
| 8.0 | 0.18 | 0.25 | 0.84 | 1.73 | 1.87 | 1.57 | 1.049 | 0.822 | 66.69 | 14.3 |
| 8.1 | 0.22 | 0.22 | 0.87 | 1.64 | 1.80 | 1.55 | 1.038 | 0.800 | 65.64 | 13.8 |
| 8.2 | 0.27 | 0.22 | 0.92 | 1.55 | 1.72 | 1.52 | 1.034 | 0.773 | 64.22 | 13.2 |
| 8.3 | 0.34 | 0.23 | 0.98 | 1.49 | 1.64 | 1.52 | 1.037 | 0.748 | 62.91 | 12.5 |
| 8.4 | 0.41 | 0.26 | 1.01 | 1.44 | 1.56 | 1.54 | 1.043 | 0.727 | 61.89 | 11.9 |
| 8.5 | 0.47 | 0.30 | 1.04 | 1.41 | 1.50 | 1.56 | 1.050 | 0.708 | 61.01 | 11.3 |
| 8.6 | 0.53 | 0.34 | 1.06 | 1.38 | 1.45 | 1.57 | 1.060 | 0.692 | 60.29 | 10.8 |
| 8.7 | 0.60 | 0.38 | 1.07 | 1.37 | 1.42 | 1.59 | 1.071 | 0.681 | 60.01 | 10.4 |
| 8.8 | 0.66 | 0.40 | 1.08 | 1.38 | 1.38 | 1.60 | 1.080 | 0.674 | 60.10 | 10.1 |
| 8.9 | 0.69 | 0.43 | 1.07 | 1.40 | 1.34 | 1.61 | 1.085 | 0.667 | 60.19 | 9.9 |
| 9.0 | 0.71 | 0.46 | 1.07 | 1.41 | 1.28 | 1.60 | 1.088 | 0.658 | 60.02 | 9.6 |
| 9.1 | 0.73 | 0.52 | 1.09 | 1.42 | 1.23 | 1.59 | 1.094 | 0.646 | 59.60 | 9.2 |
| 9.2 | 0.74 | 0.58 | 1.12 | 1.42 | 1.20 | 1.60 | 1.105 | 0.636 | 59.35 | 8.9 |
| 9.3 | 0.76 | 0.64 | 1.14 | 1.42 | 1.20 | 1.62 | 1.117 | 0.633 | 59.62 | 8.7 |
| 9.4 | 0.77 | 0.68 | 1.15 | 1.42 | 1.20 | 1.65 | 1.125 | 0.632 | 60.23 | 8.6 |
| 9.5 | 0.78 | 0.69 | 1.15 | 1.43 | 1.18 | 1.67 | 1.129 | 0.632 | 60.81 | 8.6 |
| 9.6 | 0.79 | 0.73 | 1.14 | 1.44 | 1.14 | 1.70 | 1.131 | 0.629 | 61.19 | 8.5 |
| 9.7 | 0.78 | 0.79 | 1.12 | 1.44 | 1.09 | 1.70 | 1.132 | 0.622 | 61.18 | 8.3 |
| 9.8 | 0.77 | 0.88 | 1.10 | 1.42 | 1.06 | 1.69 | 1.136 | 0.611 | 60.72 | 8.0 |
| 9.9 | 0.77 | 0.97 | 1.11 | 1.39 | 1.06 | 1.66 | 1.144 | 0.598 | 60.05 | 7.7 |
| 10.0 | 0.78 | 1.06 | 1.15 | 1.35 | 1.07 | 1.65 | 1.157 | 0.586 | 59.35 | 7.5 |
| 10.1 | 0.82 | 1.15 | 1.19 | 1.31 | 1.08 | 1.66 | 1.176 | 0.573 | 58.61 | 7.2 |
| 10.2 | 0.89 | 1.27 | 1.24 | 1.29 | 1.09 | 1.68 | 1.204 | 0.562 | 58.11 | 7.0 |
| 10.5 | 1.04 | 1.70 | 1.38 | 1.35 | 1.48 | 1.90 | 1.315 | 0.598 | 63.68 | 8.2 |
| 11.0 | 1.29 | 1.32 | 1.07 | 1.84 | 2.62 | 2.46 | 1.385 | 0.833 | 92.89 | 13.2 |
| 11.5 | 0.66 | -0.05 | 0.37 | 2.24 | 2.52 | 2.55 | 1.181 | 1.033 | 120.38 | 19.0 |
| 12.0 | 0.21 | -0.24 | -0.42 | 2.11 | 1.53 | 2.09 | 0.939 | 1.017 | 123.67 | 22.1 |
| 12.5 | -0.19 | -0.01 | -0.32 | 1.58 | 1.32 | 1.43 | 0.800 | 0.901 | 114.12 | 21.0 |
| 13.0 | -0.13 | -0.01 | -0.08 | 1.23 | 1.14 | 1.12 | 0.739 | 0.786 | 103.54 | 18.8 |
| 13.5 | 0.03 | 0.08 | -0.02 | 0.99 | 1.07 | 1.00 | 0.725 | 0.704 | 96.30 | 16.5 |
| 14.0 | 0.10 | 0.03 | 0.09 | 0.94 | 0.93 | 0.92 | 0.708 | 0.656 | 93.09 | 15.4 |
| 14.5 | 0.13 | 0.13 | 0.12 | 0.86 | 0.80 | 0.85 | 0.697 | 0.600 | 88.11 | 13.9 |
| 15.0 | 0.16 | 0.16 | 0.16 | 0.78 | 0.74 | 0.77 | 0.686 | 0.556 | 84.59 | 13.0 |
| 15.5 | 0.16 | 0.21 | 0.17 | 0.69 | 0.63 | 0.70 | 0.663 | 0.509 | 79.90 | 12.3 |
| 16.0 | 0.21 | 0.25 | 0.24 | 0.61 | 0.60 | 0.62 | 0.665 | 0.459 | 74.48 | 10.8 |
| 16.5 | 0.23 | 0.28 | 0.24 | 0.53 | 0.55 | 0.59 | 0.655 | 0.424 | 70.95 | 10.3 |
| 17.0 | 0.30 | 0.31 | 0.27 | 0.49 | 0.50 | 0.52 | 0.661 | 0.380 | 65.43 | 8.9 |
| 17.5 | 0.33 | 0.35 | 0.29 | 0.45 | 0.47 | 0.46 | 0.665 | 0.346 | 61.32 | 8.0 |
| 18.0 | 0.34 | 0.37 | 0.33 | 0.42 | 0.43 | 0.41 | 0.669 | 0.313 | 57.19 | 7.2 |
| 18.5 | 0.35 | 0.39 | 0.37 | 0.37 | 0.39 | 0.36 | 0.670 | 0.279 | 52.24 | 6.5 |
| 19.0 | 0.40 | 0.41 | 0.42 | 0.31 | 0.36 | 0.33 | 0.685 | 0.244 | 47.00 | 5.5 |
| 19.5 | 0.45 | 0.44 | 0.45 | 0.29 | 0.32 | 0.31 | 0.702 | 0.219 | 43.24 | 4.6 |
| 20.0 | 0.48 | 0.45 | 0.47 | 0.26 | 0.30 | 0.29 | 0.711 | 0.202 | 40.94 | 4.2 |
| 20.5 | 0.51 | 0.47 | 0.49 | 0.23 | 0.26 | 0.26 | 0.723 | 0.175 | 36.34 | 3.6 |
| 21.0 | 0.55 | 0.51 | 0.52 | 0.22 | 0.23 | 0.24 | 0.741 | 0.157 | 33.33 | 3.0 |
| 21.5 | 0.58 | 0.53 | 0.53 | 0.21 | 0.21 | 0.23 | 0.755 | 0.145 | 31.56 | 2.6 |
| 22.0 | 0.60 | 0.56 | 0.55 | 0.21 | 0.19 | 0.20 | 0.765 | 0.132 | 29.48 | 2.3 |

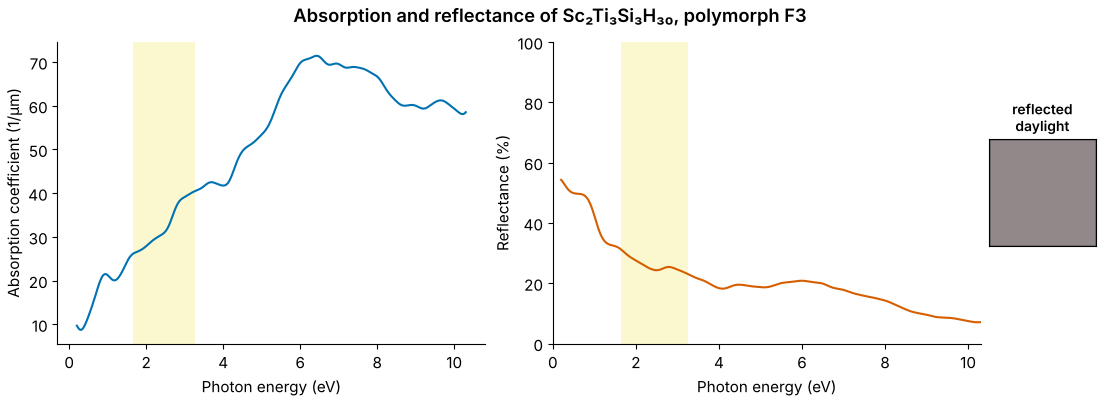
The absorption coefficient of the mean permittivity (left), and the reflectance face on as a mean over polarisations, smoothed by 0.05 eV (middle). Yellow marks the visible range. The square is the colour of reflected daylight.

Reflected daylight has the CIELAB coordinates L* 58, a* 3, b* 1, which is grey.

These are the most prominent peaks of the mean ε₂ between bands below 10 eV, after smoothing by 0.1 eV.

| Energy (eV) | ε₂ |
| --- | --- |
| 0.60 | 15.49 |

#### Energy loss and films

A fast electron loses energy in proportion to −Im(1/ε), which peaks at a plasmon, where ε₁ passes through zero. A peak at which ε₁ stays far from zero comes from transitions between bands, and the main plasmon can lie above the range shown. Local fields, which are left out, move such peaks.

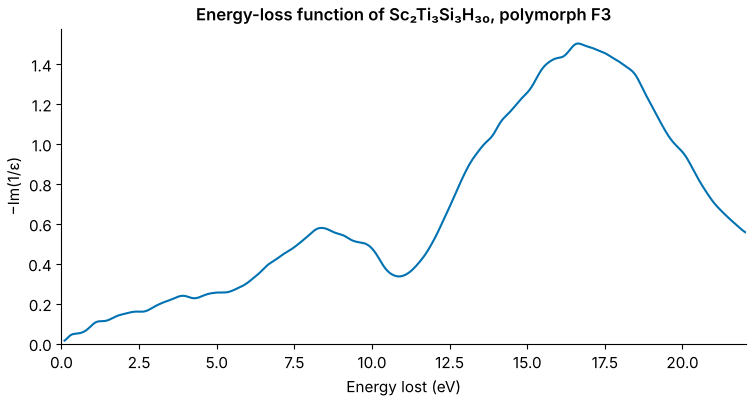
The loss function of the mean permittivity, as fast electrons would see it at small angles, smoothed by 0.1 eV.

| Peak (eV) | −Im(1/ε) | ε₁ there | ε₂ there |
| --- | --- | --- | --- |
| 8.38 | 0.58 | 0.55 | 1.52 |
| 16.64 | 1.50 | 0.26 | 0.53 |

A free-standing film of thickness d passes the share |(1 − r²) e^(iδ) / (1 − r² e^(2iδ))|² of the light, with r = (√ε − 1)/(√ε + 1) and δ = 2π √ε d/λ. The table gives it in %, for the mean permittivity.

| Wavelength (nm) | 5 nm | 20 nm | 50 nm |
| --- | --- | --- | --- |
| 193 | 66.6 | 24.7 | 3.2 |
| 248 | 68.2 | 29.1 | 6.7 |
| 355 | 72.1 | 34.2 | 11.1 |
| 405 | 71.9 | 34.0 | 11.5 |
| 486 | 74.1 | 37.0 | 14.7 |
| 589 | 75.9 | 39.6 | 16.4 |
| 656 | 76.5 | 40.5 | 17.1 |
| 1064 | 80.1 | 46.3 | 21.3 |
| 1550 | 75.6 | 39.1 | 16.1 |
| 2500 | 81.5 | 48.4 | 22.9 |

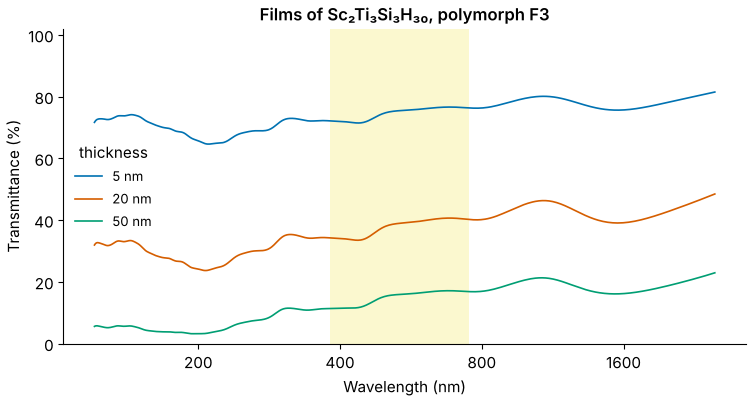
The transmittance of free-standing films of fine grains. Yellow marks the visible range.

#### Error bars

Each value was found again on each mesh alone. Its error bar is their standard deviation. The meshes are close to each other, and all have the same count along a₃, so that covers only part of the sampling's error, and not the smearing, the functional or the assumed damping. Every mesh has the carriers' plasma energies, whose own error is left out.

|  | Value | 15×10×2 | 16×10×2 | 17×11×2 | ± |
| --- | --- | --- | --- | --- | --- |
| Plasma edge along x, where ε₁ first rises through zero (eV) | 1.29 | 1.29 | 1.28 | 1.28 | 0.01 |
| Plasma edge along y, where ε₁ first rises through zero (eV) | 0.14 | 0.14 | 0.14 | 0.14 | 0.00 |
| Reflectance at 193 nm (%) | 20.2 | 20.3 | 20.1 | 20.1 | 0.1 |
| Reflectance at 450 nm (%) | 25.5 | 25.6 | 25.5 | 25.2 | 0.2 |
| Reflectance at 589 nm (%) | 26.7 | 26.7 | 26.7 | 26.7 | 0.0 |
| Reflectance at 1550 nm (%) | 48.9 | 48.9 | 48.9 | 48.8 | 0.1 |

#### Limits

n, k, α, the loss function and the films use the plain mean of ε, which is rough wherever ε₁ has unlike signs along the axes.



## Fermi surface and conduction of Sc2Ti3Si3H30 (F3)

The bands are VASP's, in r²SCAN, with a Hubbard U where the polymorph has one.

The values are those of state F3-1, which stands for the polymorph.

The cell, in Å, is the one relaxed in r²SCAN+rVV10, with 38 atoms. Tensors are in its Cartesian frame.

```
    3.2223     0.0009    -0.0006
   -0.0010     5.1622    -0.0027
   -0.4343    -0.9970    25.7311
```

The density was found in r²SCAN without spin polarisation or U, in VASP, with plane waves to 500 eV on a 10×6×2 mesh. The levels were then calculated on a 20×14×4 mesh, at 564 distinct points, and BoltzTraP2's Fourier series carried them to a 165×99×21 one. All that took 4547 s on 16 CPUs (AMD EPYC). These are the levels of the 8 bands that come nearest to the Fermi level, in eV from VASP's value of it, at the 120 points where one is nearest.

| k | Band 47 | Band 48 | Band 49 | Band 50 | Band 51 | Band 52 | Band 53 | Band 54 |
| --- | --- | --- | --- | --- | --- | --- | --- | --- |
| (0.25, 0.5, 0) | −1.278 | −0.984 | −0.619 | −0.428 | 0.006 | 0.511 | 0.811 | 0.975 |
| (0.25, 0.5, 0.25) | −1.278 | −0.984 | −0.619 | −0.428 | 0.006 | 0.511 | 0.811 | 0.975 |
| (−0.25, 0.5, 0.25) | −1.278 | −0.984 | −0.619 | −0.428 | 0.006 | 0.511 | 0.811 | 0.975 |
| (0.25, 0.5, 0.5) | −1.278 | −0.984 | −0.619 | −0.428 | 0.006 | 0.511 | 0.811 | 0.975 |
| (−0.25, 0.429, 0) | −1.352 | −1.021 | −0.621 | −0.415 | 0.010 | 0.485 | 0.852 | 1.024 |
| (−0.25, 0.429, 0.25) | −1.352 | −1.021 | −0.621 | −0.415 | 0.010 | 0.485 | 0.852 | 1.024 |
| (0.25, −0.429, 0.25) | −1.352 | −1.021 | −0.621 | −0.415 | 0.010 | 0.485 | 0.852 | 1.024 |
| (−0.25, 0.429, 0.5) | −1.352 | −1.021 | −0.621 | −0.415 | 0.010 | 0.485 | 0.852 | 1.024 |
| (−0.15, 0.357, 0) | −0.990 | −0.749 | −0.379 | −0.016 | 0.360 | 0.633 | 1.003 | 1.160 |
| (0.45, 0.429, 0) | −1.585 | −1.445 | −0.832 | −0.502 | −0.016 | 0.447 | 0.596 | 0.772 |
| (−0.15, 0.357, 0.25) | −0.990 | −0.749 | −0.379 | −0.016 | 0.360 | 0.633 | 1.003 | 1.160 |
| (0.45, 0.429, 0.25) | −1.585 | −1.445 | −0.832 | −0.502 | −0.016 | 0.447 | 0.596 | 0.773 |
| (−0.45, −0.429, 0.25) | −1.585 | −1.445 | −0.832 | −0.502 | −0.016 | 0.447 | 0.596 | 0.773 |
| (0.15, −0.357, 0.25) | −0.990 | −0.749 | −0.379 | −0.016 | 0.360 | 0.633 | 1.003 | 1.160 |
| (−0.15, 0.357, 0.5) | −0.990 | −0.749 | −0.379 | −0.016 | 0.360 | 0.633 | 1.003 | 1.160 |
| (0.45, 0.429, 0.5) | −1.585 | −1.445 | −0.832 | −0.502 | −0.016 | 0.447 | 0.596 | 0.773 |
| (0.05, 0.286, 0) | −0.415 | −0.204 | −0.018 | 0.353 | 0.568 | 0.666 | 0.879 | 1.091 |
| (0.15, 0.357, 0) | −0.987 | −0.750 | −0.370 | −0.018 | 0.360 | 0.630 | 1.005 | 1.168 |
| (0.05, 0.286, 0.25) | −0.415 | −0.204 | −0.018 | 0.353 | 0.568 | 0.666 | 0.879 | 1.091 |
| (0.15, 0.357, 0.25) | −0.987 | −0.750 | −0.370 | −0.018 | 0.360 | 0.630 | 1.005 | 1.168 |
| (−0.15, −0.357, 0.25) | −0.987 | −0.750 | −0.371 | −0.018 | 0.360 | 0.630 | 1.005 | 1.168 |
| (−0.05, −0.286, 0.25) | −0.415 | −0.204 | −0.018 | 0.353 | 0.568 | 0.666 | 0.879 | 1.091 |
| (0.05, 0.286, 0.5) | −0.415 | −0.204 | −0.018 | 0.353 | 0.568 | 0.666 | 0.879 | 1.091 |
| (0.15, 0.357, 0.5) | −0.987 | −0.750 | −0.370 | −0.018 | 0.360 | 0.630 | 1.005 | 1.168 |
| (−0.05, 0.286, 0) | −0.414 | −0.207 | −0.020 | 0.355 | 0.567 | 0.666 | 0.879 | 1.091 |
| (−0.05, 0.286, 0.25) | −0.414 | −0.207 | −0.020 | 0.355 | 0.567 | 0.666 | 0.879 | 1.091 |
| (0.05, −0.286, 0.25) | −0.414 | −0.207 | −0.020 | 0.355 | 0.567 | 0.666 | 0.879 | 1.091 |
| (−0.05, 0.286, 0.5) | −0.414 | −0.207 | −0.020 | 0.355 | 0.567 | 0.666 | 0.879 | 1.091 |
| (0.1, 0.143, 0) | −0.937 | −0.367 | −0.021 | 0.296 | 0.417 | 0.612 | 0.928 | 1.179 |
| (0.1, 0.143, 0.25) | −0.937 | −0.367 | −0.021 | 0.296 | 0.417 | 0.612 | 0.928 | 1.179 |
| (−0.1, −0.143, 0.25) | −0.937 | −0.367 | −0.021 | 0.296 | 0.417 | 0.612 | 0.928 | 1.179 |
| (0.1, 0.143, 0.5) | −0.937 | −0.367 | −0.021 | 0.296 | 0.417 | 0.612 | 0.928 | 1.179 |
| (−0.45, 0.429, 0) | −1.586 | −1.444 | −0.837 | −0.499 | −0.022 | 0.435 | 0.646 | 0.777 |
| (−0.45, 0.429, 0.25) | −1.586 | −1.444 | −0.837 | −0.499 | −0.022 | 0.435 | 0.646 | 0.776 |
| (0.45, −0.429, 0.25) | −1.586 | −1.444 | −0.837 | −0.499 | −0.022 | 0.435 | 0.646 | 0.776 |
| (−0.45, 0.429, 0.5) | −1.586 | −1.444 | −0.837 | −0.499 | −0.022 | 0.435 | 0.646 | 0.776 |
| (0.25, 0.429, 0) | −1.352 | −1.022 | −0.613 | −0.419 | 0.023 | 0.477 | 0.850 | 1.026 |
| (−0.1, 0.143, 0.25) | −0.938 | −0.370 | −0.023 | 0.298 | 0.416 | 0.615 | 0.919 | 1.178 |
| (0.25, 0.429, 0.25) | −1.352 | −1.022 | −0.613 | −0.419 | 0.023 | 0.477 | 0.850 | 1.026 |
| (−0.25, −0.429, 0.25) | −1.352 | −1.022 | −0.613 | −0.419 | 0.023 | 0.477 | 0.850 | 1.026 |
| (0.1, −0.143, 0.25) | −0.937 | −0.370 | −0.023 | 0.298 | 0.416 | 0.615 | 0.919 | 1.178 |
| (−0.1, 0.143, 0.5) | −0.938 | −0.370 | −0.023 | 0.298 | 0.416 | 0.615 | 0.919 | 1.178 |
| (0.25, 0.429, 0.5) | −1.352 | −1.022 | −0.613 | −0.419 | 0.023 | 0.477 | 0.850 | 1.026 |
| (−0.1, 0.143, 0) | −0.938 | −0.370 | −0.024 | 0.298 | 0.416 | 0.615 | 0.919 | 1.178 |
| (0.3, 0.429, 0) | −1.413 | −1.133 | −0.765 | −0.449 | −0.027 | 0.387 | 0.741 | 0.853 |
| (0.3, 0.429, 0.25) | −1.413 | −1.132 | −0.765 | −0.449 | −0.027 | 0.387 | 0.741 | 0.853 |
| (−0.3, −0.429, 0.25) | −1.413 | −1.132 | −0.765 | −0.449 | −0.027 | 0.387 | 0.741 | 0.853 |
| (0.3, 0.429, 0.5) | −1.413 | −1.132 | −0.765 | −0.449 | −0.027 | 0.387 | 0.741 | 0.853 |
| (0.3, 0.5, 0) | −1.303 | −1.131 | −0.770 | −0.422 | −0.028 | 0.446 | 0.697 | 0.757 |
| (0.3, 0.5, 0.25) | −1.303 | −1.131 | −0.770 | −0.422 | −0.028 | 0.446 | 0.697 | 0.757 |
| (−0.3, 0.5, 0.25) | −1.303 | −1.131 | −0.770 | −0.422 | −0.028 | 0.446 | 0.697 | 0.757 |
| (0.3, 0.5, 0.5) | −1.303 | −1.131 | −0.770 | −0.422 | −0.028 | 0.446 | 0.697 | 0.757 |
| (0.3, 0.357, 0) | −1.680 | −1.157 | −0.771 | −0.475 | −0.029 | 0.306 | 0.840 | 0.999 |
| (0.3, 0.357, 0.25) | −1.680 | −1.157 | −0.771 | −0.475 | −0.029 | 0.306 | 0.840 | 0.999 |
| (−0.3, −0.357, 0.25) | −1.680 | −1.157 | −0.771 | −0.475 | −0.029 | 0.306 | 0.840 | 0.999 |
| (0.3, 0.357, 0.5) | −1.680 | −1.157 | −0.771 | −0.475 | −0.029 | 0.306 | 0.840 | 0.999 |
| (0.5, 0.429, 0) | −1.654 | −1.526 | −0.780 | −0.571 | 0.030 | 0.402 | 0.697 | 0.780 |
| (0.5, 0.429, 0.25) | −1.654 | −1.526 | −0.780 | −0.571 | 0.030 | 0.402 | 0.697 | 0.780 |
| (0.5, −0.429, 0.25) | −1.654 | −1.526 | −0.780 | −0.571 | 0.030 | 0.402 | 0.697 | 0.780 |
| (0.5, 0.429, 0.5) | −1.654 | −1.526 | −0.780 | −0.571 | 0.030 | 0.402 | 0.697 | 0.780 |
| (0.25, 0, 0) | −1.303 | −0.891 | −0.722 | −0.314 | 0.032 | 0.323 | 0.970 | 1.074 |
| (0.4, 0.5, 0) | −1.446 | −1.347 | −0.875 | −0.328 | −0.032 | 0.481 | 0.525 | 0.711 |
| (0.25, 0, 0.25) | −1.303 | −0.891 | −0.722 | −0.314 | 0.032 | 0.323 | 0.970 | 1.074 |
| (−0.25, 0, 0.25) | −1.303 | −0.891 | −0.722 | −0.314 | 0.032 | 0.323 | 0.970 | 1.074 |
| (0.4, 0.5, 0.25) | −1.446 | −1.347 | −0.875 | −0.328 | −0.032 | 0.481 | 0.525 | 0.711 |
| (−0.4, 0.5, 0.25) | −1.446 | −1.347 | −0.875 | −0.328 | −0.032 | 0.481 | 0.525 | 0.711 |
| (0.25, 0, 0.5) | −1.303 | −0.891 | −0.722 | −0.314 | 0.032 | 0.323 | 0.970 | 1.074 |
| (0.4, 0.5, 0.5) | −1.446 | −1.347 | −0.875 | −0.328 | −0.032 | 0.481 | 0.525 | 0.711 |
| (0.35, 0.5, 0) | −1.335 | −1.267 | −0.869 | −0.361 | −0.035 | 0.425 | 0.566 | 0.710 |
| (0.35, 0.5, 0.25) | −1.335 | −1.267 | −0.869 | −0.361 | −0.035 | 0.425 | 0.566 | 0.710 |
| (−0.35, 0.5, 0.25) | −1.335 | −1.267 | −0.869 | −0.361 | −0.035 | 0.425 | 0.566 | 0.710 |
| (0.35, 0.5, 0.5) | −1.335 | −1.267 | −0.869 | −0.361 | −0.035 | 0.425 | 0.566 | 0.710 |
| (0, 0.5, 0) | −0.185 | −0.180 | 0.036 | 0.132 | 0.501 | 0.675 | 0.818 | 1.372 |
| (0, 0.5, 0.25) | −0.185 | −0.180 | 0.036 | 0.132 | 0.501 | 0.675 | 0.818 | 1.372 |
| (0, 0.5, 0.5) | −0.185 | −0.180 | 0.036 | 0.132 | 0.501 | 0.675 | 0.818 | 1.372 |
| (−0.25, 0.357, 0) | −1.482 | −1.083 | −0.623 | −0.380 | 0.038 | 0.423 | 0.943 | 1.106 |
| (0, 0.429, 0) | −0.185 | −0.174 | 0.038 | 0.157 | 0.546 | 0.662 | 0.814 | 1.321 |
| (−0.25, 0.357, 0.25) | −1.482 | −1.083 | −0.623 | −0.380 | 0.038 | 0.423 | 0.943 | 1.106 |
| (0, 0.429, 0.25) | −0.185 | −0.174 | 0.038 | 0.157 | 0.546 | 0.662 | 0.814 | 1.321 |
| (0, −0.429, 0.25) | −0.185 | −0.174 | 0.038 | 0.157 | 0.546 | 0.662 | 0.814 | 1.321 |
| (0.25, −0.357, 0.25) | −1.482 | −1.083 | −0.623 | −0.380 | 0.038 | 0.423 | 0.943 | 1.106 |
| (−0.25, 0.357, 0.5) | −1.482 | −1.083 | −0.623 | −0.380 | 0.038 | 0.423 | 0.943 | 1.106 |
| (0, 0.429, 0.5) | −0.185 | −0.174 | 0.038 | 0.157 | 0.546 | 0.662 | 0.814 | 1.321 |
| (0.45, 0.5, 0) | −1.537 | −1.447 | −0.823 | −0.391 | 0.039 | 0.536 | 0.564 | 0.681 |
| (0.45, 0.5, 0.25) | −1.537 | −1.447 | −0.823 | −0.391 | 0.039 | 0.536 | 0.564 | 0.681 |
| (−0.45, 0.5, 0.25) | −1.537 | −1.447 | −0.823 | −0.391 | 0.039 | 0.536 | 0.564 | 0.681 |
| (0.45, 0.5, 0.5) | −1.537 | −1.447 | −0.823 | −0.391 | 0.039 | 0.536 | 0.564 | 0.681 |
| (0.3, 0.286, 0) | −1.849 | −1.204 | −0.801 | −0.470 | −0.041 | 0.279 | 0.838 | 1.068 |
| (0.3, 0.286, 0.25) | −1.849 | −1.204 | −0.801 | −0.470 | −0.041 | 0.279 | 0.838 | 1.068 |
| (−0.3, −0.286, 0.25) | −1.849 | −1.204 | −0.801 | −0.470 | −0.041 | 0.279 | 0.838 | 1.068 |
| (0.3, 0.286, 0.5) | −1.849 | −1.204 | −0.801 | −0.470 | −0.041 | 0.279 | 0.838 | 1.068 |
| (−0.25, 0.071, 0.5) | −1.308 | −0.960 | −0.687 | −0.314 | 0.047 | 0.318 | 0.982 | 1.067 |
| (0.25, 0.071, 0) | −1.308 | −0.962 | −0.681 | −0.317 | 0.048 | 0.332 | 0.939 | 1.074 |
| (−0.25, 0.071, 0) | −1.308 | −0.960 | −0.687 | −0.314 | 0.048 | 0.318 | 0.982 | 1.067 |
| (0.25, 0.071, 0.25) | −1.308 | −0.962 | −0.681 | −0.317 | 0.048 | 0.332 | 0.939 | 1.074 |
| (−0.25, 0.071, 0.25) | −1.308 | −0.960 | −0.687 | −0.314 | 0.048 | 0.318 | 0.982 | 1.067 |
| (0.25, −0.071, 0.25) | −1.308 | −0.960 | −0.687 | −0.314 | 0.048 | 0.318 | 0.982 | 1.067 |
| (−0.25, −0.071, 0.25) | −1.307 | −0.962 | −0.681 | −0.317 | 0.048 | 0.332 | 0.939 | 1.074 |
| (0.25, 0.071, 0.5) | −1.307 | −0.962 | −0.681 | −0.317 | 0.048 | 0.332 | 0.939 | 1.074 |
| (−0.3, 0.429, 0) | −1.414 | −1.130 | −0.774 | −0.442 | −0.049 | 0.402 | 0.754 | 0.839 |
| (−0.3, 0.429, 0.25) | −1.414 | −1.130 | −0.774 | −0.442 | −0.049 | 0.402 | 0.754 | 0.839 |
| (0.3, −0.429, 0.25) | −1.414 | −1.130 | −0.774 | −0.442 | −0.049 | 0.402 | 0.754 | 0.839 |
| (−0.3, 0.429, 0.5) | −1.414 | −1.130 | −0.774 | −0.442 | −0.049 | 0.402 | 0.754 | 0.839 |
| (0.1, 0.071, 0) | −0.903 | −0.400 | 0.051 | 0.276 | 0.348 | 0.567 | 1.014 | 1.153 |
| (−0.1, 0.071, 0) | −0.903 | −0.402 | 0.051 | 0.276 | 0.347 | 0.569 | 1.006 | 1.173 |
| (0.35, 0.429, 0) | −1.447 | −1.236 | −0.876 | −0.425 | −0.051 | 0.339 | 0.674 | 0.783 |
| (0.1, 0.071, 0.25) | −0.903 | −0.400 | 0.051 | 0.276 | 0.348 | 0.567 | 1.014 | 1.153 |
| (−0.1, 0.071, 0.25) | −0.903 | −0.402 | 0.051 | 0.276 | 0.347 | 0.569 | 1.006 | 1.173 |
| (0.35, 0.429, 0.25) | −1.447 | −1.236 | −0.876 | −0.425 | −0.051 | 0.339 | 0.674 | 0.783 |
| (−0.35, −0.429, 0.25) | −1.447 | −1.236 | −0.876 | −0.425 | −0.051 | 0.339 | 0.674 | 0.783 |
| (0.1, −0.071, 0.25) | −0.903 | −0.402 | 0.051 | 0.276 | 0.347 | 0.569 | 1.006 | 1.173 |
| (−0.1, −0.071, 0.25) | −0.903 | −0.400 | 0.051 | 0.276 | 0.348 | 0.567 | 1.014 | 1.153 |
| (0.1, 0.071, 0.5) | −0.903 | −0.400 | 0.051 | 0.276 | 0.348 | 0.567 | 1.014 | 1.153 |
| (−0.1, 0.071, 0.5) | −0.903 | −0.402 | 0.051 | 0.276 | 0.347 | 0.569 | 1.006 | 1.173 |
| (0.35, 0.429, 0.5) | −1.447 | −1.236 | −0.876 | −0.425 | −0.051 | 0.339 | 0.674 | 0.783 |
| (0.15, 0.286, 0) | −1.051 | −0.647 | −0.362 | 0.053 | 0.423 | 0.624 | 0.903 | 1.173 |
| (0, 0.357, 0) | −0.195 | −0.160 | 0.053 | 0.229 | 0.622 | 0.658 | 0.806 | 1.186 |
| (0.15, 0.286, 0.25) | −1.051 | −0.647 | −0.362 | 0.053 | 0.423 | 0.624 | 0.903 | 1.173 |
| (0, 0.357, 0.25) | −0.195 | −0.160 | 0.053 | 0.229 | 0.622 | 0.658 | 0.807 | 1.186 |
| (0, −0.357, 0.25) | −0.195 | −0.160 | 0.053 | 0.229 | 0.622 | 0.658 | 0.807 | 1.186 |

For the density VASP printed:

```
       N       E                     dE             d eps       ncg     rms          rms(c)
DAV:   1    -0.212033377972E+03   -0.21203E+03   -0.89085E+00 20336   0.179E+01    0.931E+00
DAV:   2    -0.217950094565E+03   -0.59167E+01   -0.49491E+01 22016   0.431E+01    0.211E+01
DAV:   3    -0.212983669696E+03    0.49664E+01   -0.49042E+01 20240   0.340E+01    0.131E+01
DAV:   4    -0.209561997311E+03    0.34217E+01   -0.11172E+01 20680   0.141E+01    0.449E+00
DAV:   5    -0.209574360246E+03   -0.12363E-01   -0.79347E-01 20640   0.450E+00    0.315E+00
DAV:   6    -0.209440826100E+03    0.13353E+00   -0.38317E-01 21512   0.343E+00    0.141E+00
DAV:   7    -0.209435586485E+03    0.52396E-02   -0.10068E-01 21104   0.190E+00    0.875E-01
DAV:   8    -0.209434700094E+03    0.88639E-03   -0.30628E-02 21184   0.113E+00    0.266E-01
DAV:   9    -0.209435639863E+03   -0.93977E-03   -0.12719E-02 21280   0.582E-01    0.342E-01
DAV:  10    -0.209432958625E+03    0.26812E-02   -0.10891E-02 20240   0.632E-01    0.865E-02
DAV:  11    -0.209432827018E+03    0.13161E-03   -0.11977E-03 20536   0.174E-01    0.445E-02
DAV:  12    -0.209432752036E+03    0.74982E-04   -0.24333E-04 17936   0.110E-01    0.251E-02
DAV:  13    -0.209432650541E+03    0.10150E-03   -0.39282E-05 11968   0.736E-02    0.112E-02
DAV:  14    -0.209432613432E+03    0.37109E-04   -0.59050E-05 14432   0.693E-02    0.541E-03
DAV:  15    -0.209432610489E+03    0.29438E-05   -0.46697E-05 13624   0.411E-02
   1 F= -.20943261E+03 E0= -.20942278E+03  d E =-.196704E-01
```

### The Fermi surface

Counting the electrons on the fine mesh at 300 K puts the Fermi level +5 meV from VASP's. The sheets are:

| Band | Share of the zone filled | States per eV and cell | Speed (10⁶ m/s) | Width (eV) |
| --- | --- | --- | --- | --- |
| 49 | 0.881 | 1.02 | 0.32 | 1.66 |
| 50 | 0.679 | 0.909 | 0.35 | 1.41 |
| 51 | 0.440 | 2.33 | 0.20 | 1.34 |

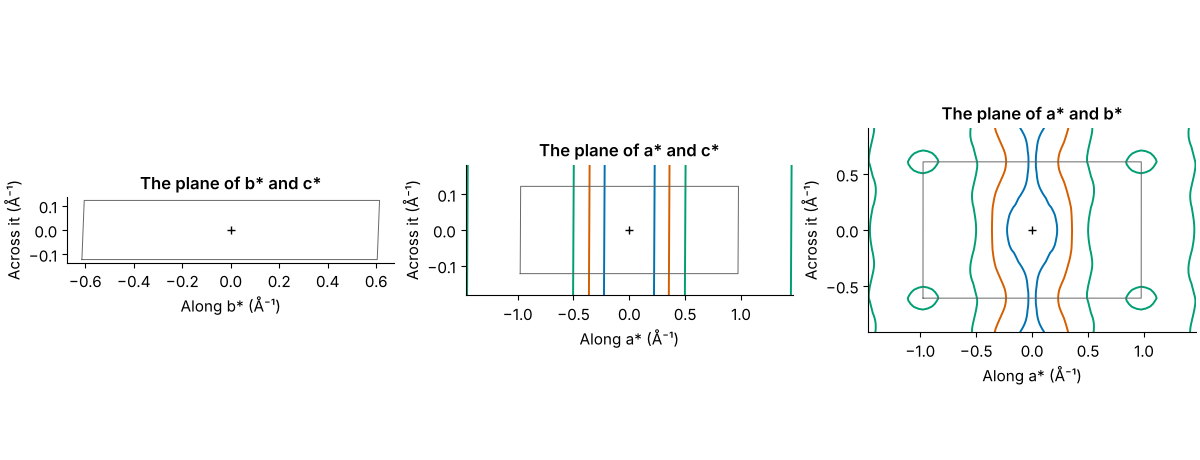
The Fermi surface of Sc2Ti3Si3H30 (F3), cut by three planes through Γ, which the cross marks. The grey outline is one cell of the reciprocal lattice, whose a*, b* and c* lie along the Cartesian directions (1.00, 0.00, 0.02), (0.00, 1.00, 0.04) and (0.00, 0.00, 1.00). A long, thin plane is stretched, so its two axes have different scales. No sheet crosses a plane that is empty. Colours tell the bands apart.

### Conduction

With one time τ between collisions, σ/τ = e² ∑ vv (−∂f/∂E) over a unit volume. At 300 K, in 10¹⁹ S/(m s), it is:

```
   10.429    -0.073    -0.002
   -0.073     1.356    -0.001
   -0.002    -0.001     0.000
```

Each principal value gives a plasma energy ħ√(σ/τε₀). With one free path λ instead, σ/λ is the same sum with each term over its speed. In 10¹⁴ S/m² it is:

```
    3.369    -0.015    -0.001
   -0.015     0.550     0.000
   -0.001     0.000     0.000
```

3 bands cross the Fermi level, with 0.11 states per eV and atom and a root mean square speed of 0.27×10⁶ m/s. The unscreened plasma energies along the principal axes are under 0.01, 0.81 and 2.3 eV. The product of the resistivity and the free path is 77×10⁻¹⁶ Ω m², the inverse of the mean σ/λ, which is for grains side by side.

| T (K) | Fermi level (meV) | States per eV and atom | σ/τ (S/(m s)) | σ/τ on the coarser mesh | S (μV/K) | S on the coarser mesh |
| --- | --- | --- | --- | --- | --- | --- |
| 300 | +5 | 0.113 | 3.93×10¹⁹ | 3.78×10¹⁹ | +12.2 | +16.1 |
| 600 | +5 | 0.115 | 3.87×10¹⁹ | 3.73×10¹⁹ | +18.9 | +26.3 |
| 900 | +3 | 0.124 | 3.88×10¹⁹ | 3.74×10¹⁹ | +26.6 | +36.0 |

### Limits

The crystal conducts over twenty times worse along (0.00, 0.00, 1.00) than across it, so band transport hardly applies that way. A mesh twice as coarse, on the same density, changes the mean σ/τ by 4%, and a Fourier series smooths the places where bands cross. Spin–orbit coupling is left out. The time between collisions wasn't calculated, since that needs the coupling to phonons, so no resistivity is predicted. One time for all carriers often gives a metal's Seebeck coefficient the wrong sign.

## Electron–phonon coupling and superconductivity of Sc2Ti3Si3H30 in polymorph F3

Structure: F3-1 (P1), 38 atoms; these results are for that ordering alone

Phonons scatter a metal's electrons between states at the Fermi level, and the strength λ of that scattering sets their extra mass and whether they pair. It is λ = N Σ ⟨|∂H/∂q|²⟩/ω², summed over the modes of a supercell, where N is its density of states for one spin, q is a mode's mass-weighted amplitude, and the mean is over pairs of states at the Fermi level.

The modes are sorted by frequency into groups. A group's modes are displaced together, each by A/ω with a random sign, so that the mean square change ΔH of the Hamiltonian is A² times the group's sum, apart from cross terms that average out over patterns of signs. A is set so that no atom moves by more than 0.04 Å. VASP calculates each arrangement forward and reversed. Its Hamiltonian is rebuilt among the states at rest within 2 eV of the Fermi level, from its levels and the overlaps of the smooth orbitals, and ΔH is half the difference of the two.

Gaussians stand for the Fermi surface, and their width is their standard deviation. S is the weighted sum of |ΔH|² over pairs of different states, and P their weight. Pairs that lie too close in wave vector for the supercell to tell apart have the rest of the weight, n² − P, where n is the mesh's own density of states. They take D, the variance of the states' own shifts. So the mean square is [S + (n² − P) D]/n², or S/P where P exceeds n².

The modes are those of the learned potential PET-MAD. The same runs correct their stiffness: r is DFT's restoring work on a group, −Σ F·u over the atoms' forces and displacements, over the potential's, which is A² for each mode. A group's coupling is then λ = N × mean square/(A² r), and its frequency is the potential's times √r.

### The density of states

The electron density of the primitive cell of 38 atoms was converged on a mesh of 8×5×1, in r²SCAN+rVV10:

```
ENCUT = 500
EDIFF = 3.8e-06
NBANDS = 85
ISMEAR = 0
SIGMA = 0.15
METAGGA = R2SCAN
LUSE_VDW = True
BPARAM = 11.95
CPARAM = 0.0093
ISYM = -1
```

```
       N       E                     dE             d eps       ncg     rms          rms(c)
DAV:   1    -0.208045453745E+03   -0.20805E+03   -0.10850E+01  6135   0.136E+01    0.739E+00
DAV:   2    -0.222365591788E+03   -0.14320E+02   -0.17644E+02  6150   0.412E+01    0.240E+01
DAV:   3    -0.207399411546E+03    0.14966E+02   -0.91615E+01  6465   0.359E+01    0.733E+00
DAV:   4    -0.207057876624E+03    0.34153E+00   -0.31048E+00  6375   0.783E+00    0.383E+00
DAV:   5    -0.206967913649E+03    0.89963E-01   -0.45148E-01  6420   0.337E+00    0.285E+00
DAV:   6    -0.206872675701E+03    0.95238E-01   -0.85433E-01  6855   0.417E+00    0.125E+00
DAV:   7    -0.206878029455E+03   -0.53538E-02   -0.47965E-01  5940   0.192E+00    0.951E-01
DAV:   8    -0.206864689683E+03    0.13340E-01   -0.62524E-02  6255   0.872E-01    0.302E-01
DAV:   9    -0.206863565887E+03    0.11238E-02   -0.22771E-02  6375   0.533E-01    0.102E-01
DAV:  10    -0.206863526448E+03    0.39439E-04   -0.24160E-03  5850   0.214E-01    0.819E-02
DAV:  11    -0.206863306675E+03    0.21977E-03   -0.14190E-03  6345   0.218E-01    0.583E-02
DAV:  12    -0.206863179808E+03    0.12687E-03   -0.25728E-04  5970   0.931E-02    0.213E-02
DAV:  13    -0.206863164826E+03    0.14982E-04   -0.70142E-05  5385   0.350E-02    0.213E-02
DAV:  14    -0.206863142892E+03    0.21935E-04   -0.88067E-05  6300   0.497E-02    0.790E-03
DAV:  15    -0.206863139897E+03    0.29946E-05   -0.22677E-05  4485   0.191E-02
   1 F= -.20686314E+03 E0= -.20683872E+03  d E =-.488343E-01
 E-fermi :   1.9601
```

With that density and the kinetic-energy density held, the levels were found again on a mesh of 15×10×2, where the electrons fill them to 1.9732 eV. That mesh gives:

| Gaussians' width (eV) | States per eV, spin and cell at the Fermi level |
| --- | --- |
| 0.05 | 2.1220 |
| 0.1 | 2.1893 |
| 0.15 | 2.4204 |
| 0.2 | 2.5985 |
| 0.3 | 2.7616 |

With Gaussians of 0.1 eV, from −1 to +1 eV about the Fermi level in steps of 0.05 eV, it is:

```
2.493 2.510 2.400 2.228 2.107 2.111 2.237 2.451 2.725 3.016 3.242 3.325 3.257 3.097 2.910 2.733 2.576 2.433 2.309 2.218 2.189 2.271 2.503 2.864 3.258 3.554 3.654 3.533 3.250 2.932 2.706 2.636 2.683 2.738 2.727 2.694 2.771 3.032 3.403 3.729 3.941
```

λ and the Sommerfeld coefficient take the density of states at 0.05 eV, 0.112 per eV and atom, the narrowest width that agrees within a tenth with the 0.113 of the carriers' calculation, which interpolates the bands and smears them as at 300 K. Their difference is taken as its error, which that choice keeps under a tenth.

### The main supercell, of 152 atoms

Its vectors are 8.26, 8.26 and 25.75 Å long. The potential's phonons, in THz, are:

```
6.02i 4.78i 3.75i 3.35i 3.06i 2.89i 2.89i 2.79i 2.78i 2.78i 2.54i 2.54i 2.40i 2.39i 2.28i 2.20i
2.20i 2.02i 1.61i 1.04i 0.61i 0.35i 0.35i 0.51 0.54 0.78 1.08 1.25 1.25 1.37 1.43 1.59
1.59 1.60 1.78 1.78 1.84 1.90 1.94 1.94 2.01 2.14 2.32 2.32 2.54 2.59 2.61 2.64
2.64 2.68 2.79 2.86 2.86 2.87 2.88 2.94 2.94 2.96 2.96 2.97 3.05 3.09 3.17 3.24
3.24 3.31 3.33 3.45 3.45 3.46 3.48 3.53 3.53 3.53 3.59 3.59 3.69 3.69 3.71 3.74
3.81 3.81 3.82 3.84 3.85 3.88 3.90 3.93 3.93 3.96 3.96 4.01 4.03 4.03 4.05 4.14
4.14 4.18 4.20 4.20 4.29 4.29 4.31 4.32 4.42 4.42 4.42 4.46 4.46 4.47 4.47 4.51
4.51 4.57 4.57 4.60 4.67 4.67 4.69 4.69 4.69 4.78 4.83 4.84 4.84 4.88 4.89 4.89
4.95 4.96 4.96 5.06 5.06 5.08 5.10 5.13 5.13 5.13 5.15 5.17 5.17 5.17 5.21 5.24
5.24 5.25 5.28 5.33 5.33 5.36 5.36 5.41 5.49 5.50 5.51 5.51 5.57 5.57 5.60 5.64
5.69 5.74 5.81 5.84 5.90 5.90 5.92 5.97 5.99 5.99 6.02 6.10 6.10 6.12 6.13 6.20
6.23 6.23 6.30 6.30 6.33 6.33 6.43 6.45 6.45 6.46 6.49 6.53 6.54 6.60 6.60 6.60
6.73 6.73 6.74 6.79 6.80 6.80 6.84 6.87 6.96 7.05 7.09 7.09 7.12 7.12 7.15 7.17
7.18 7.18 7.24 7.31 7.34 7.34 7.35 7.36 7.37 7.45 7.45 7.47 7.55 7.58 7.62 7.62
7.65 7.75 7.75 7.81 7.81 7.94 7.94 8.04 8.04 8.06 8.06 8.25 8.27 8.39 8.42 8.44
8.44 8.46 8.56 8.64 8.64 8.64 8.68 9.00 9.00 9.13 9.26 9.31 9.31 9.35 9.39 9.47
9.47 9.81 9.81 9.85 9.85 9.96 10.17 10.22 10.26 10.28 10.28 10.30 10.39 10.43 10.43 10.54
10.66 10.80 11.26 11.26 11.30 11.36 11.40 11.42 11.55 11.55 11.61 11.61 12.19 12.26 12.71 12.71
13.00 13.25 13.33 13.33 13.35 13.81 13.98 14.02 14.02 14.06 14.09 14.09 14.61 15.27 15.27 15.48
15.48 15.48 15.50 15.59 15.69 17.12 17.30 17.30 17.46 20.67 20.67 21.15 21.18 21.32 21.32 21.68
22.57 22.77 22.90 22.99 23.29 23.32 23.39 23.39 23.40 23.40 24.02 24.02 25.05 25.17 25.17 25.25
25.33 28.40 28.60 28.60 28.83 29.54 29.96 29.96 30.25 30.43 30.92 30.92 31.34 31.52 31.52 31.56
31.77 32.42 32.75 32.75 32.77 33.68 33.69 33.69 34.45 34.73 35.10 35.10 35.87 35.99 36.85 36.87
36.93 36.99 36.99 37.11 37.11 37.15 37.64 37.64 37.93 38.52 38.55 38.73 38.73 38.94 38.94 39.01
39.97 40.33 40.42 40.70 40.70 41.14 41.14 41.31 41.40 41.56 41.56 41.56 41.69 41.91 42.46 42.60
42.60 42.95 43.14 43.14 43.16 48.89 49.08 49.08 49.40 124.15 124.78 124.78 125.10 126.52 126.91 126.91
127.01 130.76 130.78 130.83 130.95 130.95 131.01 131.02 131.04 131.04 131.06 131.06 131.06 131.09 131.11 131.17
131.17 131.19 131.22 131.23 131.23 131.23 131.31 131.33 131.33 131.48 131.54 131.54 131.54 132.10 132.23 132.23
132.28 132.28 132.41 132.41 132.41
```

| Group | Modes | From (THz) | To (THz) | Geometric mean (THz) | Share on H | Share on Si | Share on Sc | Share on Ti |
| --- | --- | --- | --- | --- | --- | --- | --- | --- |
| 1 | 21 | 0.51 | 2.32 | 1.46 | 0.85 | 0.08 | 0.03 | 0.04 |
| 2 | 134 | 2.54 | 6.23 | 4.34 | 0.76 | 0.08 | 0.07 | 0.08 |
| 3 | 131 | 6.30 | 15.69 | 9.13 | 0.58 | 0.17 | 0.09 | 0.17 |
| 4 | 100 | 17.12 | 49.40 | 31.93 | 0.99 | 0.00 | 0.01 | 0.01 |
| 5 | 44 | 124.15 | 132.41 | 130.36 | 1.00 | 0.00 | 0.00 | 0.00 |

At rest, on a 3×3×1 mesh of 5 distinct wave vectors, VASP gave the lines below. Each batch of displaced runs had its own run at rest, so n and P can differ in their last digits from those shown.

```
       N       E                     dE             d eps       ncg     rms          rms(c)
DAV:   1    -0.837508723779E+03   -0.83751E+03   -0.27907E+01  6030   0.209E+01    0.195E+01
DAV:   2    -0.856166506207E+03   -0.18658E+02   -0.12695E+02  6105   0.507E+01    0.354E+01
DAV:   3    -0.831061516033E+03    0.25105E+02   -0.62206E+01  5535   0.338E+01    0.148E+01
DAV:   4    -0.828311714864E+03    0.27498E+01   -0.15503E+01  6045   0.106E+01    0.817E+00
DAV:   5    -0.828004077913E+03    0.30764E+00   -0.21821E+00  6150   0.401E+00    0.633E+00
DAV:   6    -0.827768840905E+03    0.23524E+00   -0.71612E-01  6150   0.258E+00    0.527E+00
DAV:   7    -0.827473089276E+03    0.29575E+00   -0.13543E+00  6210   0.382E+00    0.271E+00
DAV:   8    -0.827447473918E+03    0.25615E-01   -0.55018E-01  5970   0.256E+00    0.173E+00
DAV:   9    -0.827455939699E+03   -0.84658E-02   -0.33086E-01  6120   0.192E+00    0.152E+00
DAV:  10    -0.827446122937E+03    0.98168E-02   -0.18807E-01  6150   0.147E+00    0.118E+00
DAV:  11    -0.827423029759E+03    0.23093E-01   -0.46173E-02  6030   0.961E-01    0.488E-01
DAV:  12    -0.827420801658E+03    0.22281E-02   -0.29505E-02  6105   0.625E-01    0.232E-01
DAV:  13    -0.827419993806E+03    0.80785E-03   -0.51933E-03  6045   0.280E-01    0.133E-01
DAV:  14    -0.827419346328E+03    0.64748E-03   -0.11024E-03  5955   0.176E-01    0.888E-02
DAV:  15    -0.827419031336E+03    0.31499E-03   -0.65527E-04  5775   0.117E-01    0.470E-02
DAV:  16    -0.827418854119E+03    0.17722E-03   -0.15901E-04  5325   0.765E-02    0.472E-02
DAV:  17    -0.827418673649E+03    0.18047E-03   -0.14980E-04  4920   0.683E-02    0.238E-02
DAV:  18    -0.827418542927E+03    0.13072E-03   -0.10437E-04  4680   0.528E-02    0.165E-02
DAV:  19    -0.827418544995E+03   -0.20677E-05   -0.22721E-04  4095   0.433E-02    0.139E-02
DAV:  20    -0.827418539255E+03    0.57398E-05   -0.32120E-05  3690   0.264E-02
   1 F= -.82741854E+03 E0= -.82730380E+03  d E =-.229479E+00
 E-fermi :   1.9848
```

The root mean square force is 0.025 eV/Å. The levels within 0.45 eV of the Fermi level, measured from it, are:

```
Γ: −0.441 −0.441 −0.407 −0.303 −0.004 −0.004 0.136 0.142 0.309 0.393
(0, 0.333, 0): −0.417 −0.332 −0.138 −0.075 0.010 0.168 0.281 0.318 0.330 0.430
(0.333, −0.333, 0): −0.333 −0.327 −0.211 −0.180 −0.168 0.055 0.080 0.087 0.240 0.252 0.305 0.315
(0.333, 0, 0): −0.427 −0.336 −0.115 −0.073 0.007 0.183 0.271 0.315 0.332 0.429
(0.333, 0.333, 0): −0.432 −0.354 −0.343 −0.299 −0.246 −0.029 0.081 0.145 0.195 0.323 0.393 0.422
```

With Gaussians of 0.15 eV this mesh has n = 10.4042 states per eV and spin, and its pairs of different states have the weight P = 91.3651 per eV².

As an example of the elements, these are the sizes in meV of pattern 1's ΔH among the levels nearest the Fermi level at (0.333, −0.333, 0), which lie at −0.211, −0.180, −0.168, 0.055, 0.080 and 0.087 eV:

```
Group 1
   0.35    0.02    1.02    0.03    0.29    0.26
   0.02    0.45    0.02    0.06    0.32    0.31
   1.02    0.02    0.65    0.69    0.38    0.50
   0.03    0.06    0.69    0.30    0.18    0.21
   0.29    0.32    0.38    0.18    0.45    0.02
   0.26    0.31    0.50    0.21    0.02    0.30
Group 2
   0.90    0.17    0.13    0.64    0.67    0.37
   0.17    1.20    0.28    0.45    0.12    0.41
   0.13    0.28    0.80    0.14    0.37    1.01
   0.64    0.45    0.14    1.35    0.65    0.17
   0.67    0.12    0.37    0.65    1.25    0.80
   0.37    0.41    1.01    0.17    0.80    1.15
Group 3
   1.25    0.92    0.38    1.02    0.46    1.52
   0.92    0.60    0.43    0.76    0.74    0.63
   0.38    0.43    0.60    0.31    0.33    0.49
   1.02    0.76    0.31    1.51    0.76    1.20
   0.46    0.74    0.33    0.76    2.10    1.37
   1.52    0.63    0.49    1.20    1.37    1.94
Group 4
   1.75    0.16    1.54    0.73    0.70    0.44
   0.16    4.77    1.68    0.36    0.67    1.17
   1.54    1.68    3.79    1.65    1.63    0.36
   0.73    0.36    1.65    1.64    0.79    0.12
   0.70    0.67    1.63    0.79    3.78    0.87
   0.44    1.17    0.36    0.12    0.87    2.94
Group 5
   0.45    0.20    0.06    0.16    0.04    0.08
   0.20    6.29    0.26    0.04    3.31    3.35
   0.06    0.26    1.25    0.11    1.56    0.47
   0.16    0.04    0.11    0.20    0.14    0.13
   0.04    3.31    1.56    0.14    0.08    2.06
   0.08    3.35    0.47    0.13    2.06    0.58
```

Pattern 1. VASP's last line for each group, forward and then reversed:

```
   1 F= -.82741805E+03 E0= -.82730337E+03  d E =-.229357E+00
   1 F= -.82741846E+03 E0= -.82730367E+03  d E =-.229580E+00
   1 F= -.82741771E+03 E0= -.82730310E+03  d E =-.229236E+00
   1 F= -.82741734E+03 E0= -.82730250E+03  d E =-.229676E+00
   1 F= -.82741642E+03 E0= -.82730147E+03  d E =-.229894E+00
   1 F= -.82741617E+03 E0= -.82730167E+03  d E =-.228994E+00
   1 F= -.82739068E+03 E0= -.82727537E+03  d E =-.230610E+00
   1 F= -.82738729E+03 E0= -.82727318E+03  d E =-.228206E+00
   1 F= -.82632823E+03 E0= -.82621394E+03  d E =-.228582E+00
   1 F= -.82619756E+03 E0= -.82608243E+03  d E =-.230256E+00
```

| Group | A² (meV) | DFT's work (meV) | S (meV²/eV²) | D (meV²) | Mean square (meV²) | Its λ |
| --- | --- | --- | --- | --- | --- | --- |
| 1 | 0.0089 | 1.22 | 16.262 | 0.092 | 0.165 | 0.0289 |
| 2 | 0.0196 | 2.24 | 37.103 | 0.155 | 0.367 | 0.2013 |
| 3 | 0.0449 | 4.85 | 59.386 | 0.654 | 0.651 | 0.1391 |
| 4 | 0.5944 | 59.41 | 148.968 | 2.695 | 1.796 | 0.0258 |
| 5 | 52.8134 | 2338.53 | 94.284 | 2.445 | 1.252 | 0.0002 |

Pattern 2. VASP's last line for each group, forward and then reversed:

```
   1 F= -.82741832E+03 E0= -.82730360E+03  d E =-.229435E+00
   1 F= -.82741862E+03 E0= -.82730388E+03  d E =-.229476E+00
   1 F= -.82741801E+03 E0= -.82730335E+03  d E =-.229322E+00
   1 F= -.82741825E+03 E0= -.82730345E+03  d E =-.229600E+00
   1 F= -.82741468E+03 E0= -.82729943E+03  d E =-.230505E+00
   1 F= -.82741113E+03 E0= -.82729695E+03  d E =-.228357E+00
   1 F= -.82738794E+03 E0= -.82727426E+03  d E =-.227359E+00
   1 F= -.82738870E+03 E0= -.82727298E+03  d E =-.231451E+00
   1 F= -.82620927E+03 E0= -.82609422E+03  d E =-.230094E+00
   1 F= -.82631734E+03 E0= -.82620296E+03  d E =-.228758E+00
```

| Group | A² (meV) | DFT's work (meV) | S (meV²/eV²) | D (meV²) | Mean square (meV²) | Its λ |
| --- | --- | --- | --- | --- | --- | --- |
| 1 | 0.0062 | 0.43 | 8.733 | 0.041 | 0.087 | 0.0220 |
| 2 | 0.0088 | 0.91 | 8.663 | 0.059 | 0.089 | 0.1087 |
| 3 | 0.1086 | 12.64 | 162.160 | 1.696 | 1.763 | 0.1558 |
| 4 | 0.6106 | 60.64 | 164.458 | 4.343 | 2.197 | 0.0308 |
| 5 | 52.7659 | 2340.15 | 73.905 | 1.916 | 0.982 | 0.0002 |

Pattern 3. VASP's last line for each group, forward and then reversed:

```
   1 F= -.82741837E+03 E0= -.82730356E+03  d E =-.229626E+00
   1 F= -.82741817E+03 E0= -.82730352E+03  d E =-.229307E+00
   1 F= -.82741789E+03 E0= -.82730295E+03  d E =-.229896E+00
   1 F= -.82741777E+03 E0= -.82730322E+03  d E =-.229093E+00
   1 F= -.82741343E+03 E0= -.82729873E+03  d E =-.229398E+00
   1 F= -.82741253E+03 E0= -.82729782E+03  d E =-.229424E+00
   1 F= -.82737746E+03 E0= -.82726349E+03  d E =-.227940E+00
   1 F= -.82737771E+03 E0= -.82726225E+03  d E =-.230911E+00
   1 F= -.82654583E+03 E0= -.82643068E+03  d E =-.230302E+00
   1 F= -.82653416E+03 E0= -.82641989E+03  d E =-.228540E+00
```

| Group | A² (meV) | DFT's work (meV) | S (meV²/eV²) | D (meV²) | Mean square (meV²) | Its λ |
| --- | --- | --- | --- | --- | --- | --- |
| 1 | 0.0083 | 1.14 | 11.678 | 0.116 | 0.126 | 0.0236 |
| 2 | 0.0147 | 1.47 | 35.069 | 0.523 | 0.406 | 0.2970 |
| 3 | 0.1006 | 12.38 | 140.744 | 0.392 | 1.361 | 0.1299 |
| 4 | 0.8339 | 82.24 | 190.553 | 3.068 | 2.239 | 0.0229 |
| 5 | 40.2007 | 1774.80 | 64.356 | 2.312 | 0.955 | 0.0002 |

Here N = 4 × 2.1220 = 8.4878 per eV, which is kept at every width. Averaged over the patterns:

| Group | r | Frequency times √r (THz) | λ at 0.05 eV | λ at 0.1 eV | λ at 0.15 eV | λ at 0.2 eV | λ at 0.3 eV |
| --- | --- | --- | --- | --- | --- | --- | --- |
| 1 | 5.438 | 3.40 | 0.0361 | 0.0249 | 0.0248 | 0.0276 | 0.0305 |
| 2 | 0.788 | 3.86 | 0.1527 | 0.1928 | 0.2023 | 0.1988 | 0.1950 |
| 3 | 0.884 | 8.59 | 0.1146 | 0.1381 | 0.1416 | 0.1433 | 0.1462 |
| 4 | 0.993 | 31.82 | 0.0259 | 0.0264 | 0.0265 | 0.0264 | 0.0258 |
| 5 | 1.006 | 130.74 | 0.0002 | 0.0002 | 0.0002 | 0.0002 | 0.0002 |
| Sum |  |  | 0.3296 | 0.3825 | 0.3955 | 0.3963 | 0.3978 |

### The small supercell, of 76 atoms

Its vectors are 6.09, 6.09 and 25.75 Å long. The potential's phonons, in THz, are:

```
5.06i 3.95i 3.38i 3.35i 3.12i 2.50i 2.39i 2.17i 2.02i 1.66i 0.61i 0.51 0.54 0.78 1.08 1.15
1.38 1.43 1.60 1.83 1.84 1.90 2.14 2.54 2.59 2.61 2.68 2.79 2.80 2.87 2.88 2.97
3.05 3.31 3.31 3.46 3.46 3.49 3.53 3.63 3.82 3.85 3.89 3.90 4.05 4.05 4.09 4.18
4.19 4.26 4.31 4.33 4.39 4.46 4.48 4.60 4.70 4.78 4.78 4.95 5.02 5.05 5.08 5.10
5.10 5.15 5.21 5.28 5.29 5.35 5.36 5.41 5.49 5.50 5.55 5.64 5.65 5.67 5.76 5.81
5.83 5.92 5.95 6.11 6.12 6.21 6.24 6.33 6.39 6.43 6.46 6.50 6.53 6.64 6.72 6.79
6.84 6.85 7.05 7.05 7.15 7.17 7.24 7.31 7.33 7.37 7.42 7.47 7.58 7.60 7.81 7.94
8.00 8.04 8.25 8.27 8.46 8.46 8.56 8.60 8.68 8.75 9.21 9.22 9.35 9.35 9.39 9.73
10.03 10.17 10.23 10.26 10.27 10.66 10.76 10.80 11.30 11.40 11.47 11.60 12.24 12.42 13.00 13.33
13.34 13.35 14.06 14.15 14.62 14.91 15.48 15.49 15.69 17.15 17.46 20.69 21.15 21.68 22.37 22.69
22.90 23.11 23.29 23.44 25.05 25.32 25.33 28.40 28.85 29.29 30.25 30.43 31.45 31.56 31.85 32.42
32.71 33.50 34.11 34.73 35.87 35.99 36.87 36.89 36.93 37.00 38.16 38.52 38.83 39.01 39.96 40.33
40.70 41.15 41.31 41.68 41.69 41.79 42.46 43.05 43.16 48.86 49.40 124.15 125.12 126.52 127.07 130.76
130.78 130.83 130.96 131.04 131.06 131.06 131.15 131.19 131.22 131.22 131.32 131.48 131.55 132.10 132.27 132.28
132.43
```

| Group | Modes | From (THz) | To (THz) | Geometric mean (THz) | Share on H | Share on Si | Share on Sc | Share on Ti |
| --- | --- | --- | --- | --- | --- | --- | --- | --- |
| 1 | 12 | 0.51 | 2.14 | 1.23 | 0.91 | 0.02 | 0.04 | 0.04 |
| 2 | 64 | 2.54 | 6.24 | 4.36 | 0.76 | 0.09 | 0.08 | 0.07 |
| 3 | 66 | 6.33 | 15.69 | 9.16 | 0.59 | 0.16 | 0.08 | 0.17 |
| 4 | 50 | 17.15 | 49.40 | 31.93 | 0.99 | 0.00 | 0.01 | 0.01 |
| 5 | 22 | 124.15 | 132.43 | 130.32 | 1.00 | 0.00 | 0.00 | 0.00 |

At rest, on a 5×5×1 mesh of 13 distinct wave vectors, VASP gave the lines below. Each batch of displaced runs had its own run at rest, so n and P can differ in their last digits from those shown.

```
       N       E                     dE             d eps       ncg     rms          rms(c)
DAV:   1    -0.417014501528E+03   -0.41701E+03   -0.12914E+01  7815   0.164E+01    0.111E+01
DAV:   2    -0.422747134204E+03   -0.57326E+01   -0.95455E+01  8235   0.374E+01    0.183E+01
DAV:   3    -0.414697000703E+03    0.80501E+01   -0.28772E+01  7470   0.210E+01    0.815E+00
DAV:   4    -0.413994440087E+03    0.70256E+00   -0.78988E+00  8100   0.684E+00    0.448E+00
DAV:   5    -0.413840007687E+03    0.15443E+00   -0.14256E+00  8145   0.320E+00    0.343E+00
DAV:   6    -0.413751712371E+03    0.88295E-01   -0.44904E-01  8490   0.308E+00    0.208E+00
DAV:   7    -0.413763663985E+03   -0.11952E-01   -0.43438E-01  8565   0.311E+00    0.164E+00
DAV:   8    -0.413735398653E+03    0.28265E-01   -0.22512E-01  8220   0.259E+00    0.100E+00
DAV:   9    -0.413727903173E+03    0.74955E-02   -0.73979E-02  8355   0.129E+00    0.578E-01
DAV:  10    -0.413722460795E+03    0.54424E-02   -0.34670E-02  8190   0.793E-01    0.239E-01
DAV:  11    -0.413722129697E+03    0.33110E-03   -0.46688E-03  8190   0.301E-01    0.116E-01
DAV:  12    -0.413721801570E+03    0.32813E-03   -0.14459E-03  7995   0.218E-01    0.715E-02
DAV:  13    -0.413721486967E+03    0.31460E-03   -0.45708E-04  8070   0.121E-01    0.555E-02
DAV:  14    -0.413721206052E+03    0.28091E-03   -0.22110E-04  7635   0.940E-02    0.279E-02
DAV:  15    -0.413721168653E+03    0.37399E-04   -0.19057E-04  7845   0.463E-02    0.128E-02
DAV:  16    -0.413721127181E+03    0.41473E-04   -0.33525E-05  6375   0.377E-02    0.792E-03
DAV:  17    -0.413721122585E+03    0.45959E-05   -0.52562E-05  5835   0.255E-02
   1 F= -.41372112E+03 E0= -.41367200E+03  d E =-.982534E-01
 E-fermi :   1.9735
```

The root mean square force is 0.023 eV/Å. The levels within 0.45 eV of the Fermi level, measured from it, are:

```
Γ: −0.450 −0.400 −0.297 0.082 0.147 0.314 0.396
(0, 0.2, 0): −0.392 −0.113 0.025 0.287 0.366 0.377
(0, 0.4, 0): −0.107 −0.042 0.274 0.307 0.405
(0.2, −0.4, 0): −0.428 −0.367 −0.235 0.232 0.239
(0.2, −0.2, 0): −0.254 −0.248 −0.202 0.160 0.208 0.316
(0.2, 0, 0): −0.395 −0.129 0.023 0.288 0.364 0.377
(0.2, 0.2, 0): −0.427 −0.084 −0.032 0.240 0.358 0.441
(0.2, 0.4, 0): −0.270 −0.161 0.152 0.278
(0.4, −0.4, 0): −0.190 −0.171 0.040 0.140 0.179
(0.4, −0.2, 0): −0.428 −0.368 −0.242 0.212 0.242
(0.4, 0, 0): −0.103 −0.065 0.287 0.290 0.413
(0.4, 0.2, 0): −0.449 −0.267 −0.162 0.146 0.260
(0.4, 0.4, 0): −0.274 0.092 0.146 0.402
```

With Gaussians of 0.15 eV this mesh has n = 4.9067 states per eV and spin, and its pairs of different states have the weight P = 17.8518 per eV².

As an example of the elements, these are the sizes in meV of pattern 1's ΔH among the levels nearest the Fermi level at (0.4, −0.4, 0), which lie at −0.190, −0.171, 0.040, 0.140, 0.179 and 0.579 eV:

```
Group 1
   0.65    0.45    0.02    0.01    0.56    0.08
   0.45    0.45    0.18    0.05    0.04    0.05
   0.02    0.18    0.50    0.01    0.32    0.06
   0.01    0.05    0.01    0.40    0.02    0.03
   0.56    0.04    0.32    0.02    0.40    0.10
   0.08    0.05    0.06    0.03    0.10    1.05
Group 2
   1.75    0.11    0.40    0.07    0.08    0.57
   0.11    1.30    0.61    0.17    1.29    0.16
   0.40    0.61    1.20    0.05    0.42    0.62
   0.07    0.17    0.05    3.20    0.71    0.17
   0.08    1.29    0.42    0.71    1.10    0.28
   0.57    0.16    0.62    0.17    0.28    0.55
Group 3
   1.10    1.11    1.79    1.25    0.91    0.52
   1.11    0.75    1.64    1.42    0.44    0.55
   1.79    1.64    1.75    1.67    2.17    0.46
   1.25    1.42    1.67    2.40    0.39    1.79
   0.91    0.44    2.17    0.39    2.05    0.11
   0.52    0.55    0.46    1.79    0.11    3.00
Group 4
   5.59    3.62    2.26    0.61    0.96    0.46
   3.62    6.11    2.45    2.27    4.55    2.05
   2.26    2.45    2.89    0.54    1.95    0.64
   0.61    2.27    0.54    1.10    2.00    1.42
   0.96    4.55    1.95    2.00    5.65    1.92
   0.46    2.05    0.64    1.42    1.92    3.15
Group 5
   9.55    0.06    0.15    0.21    0.06    0.04
   0.06   10.09    0.20    1.58    0.33    0.36
   0.15    0.20    9.45    0.14    0.08    0.01
   0.21    1.58    0.14   11.14    0.68    0.50
   0.06    0.33    0.08    0.68    8.15    0.41
   0.04    0.36    0.01    0.50    0.41    2.85
```

Pattern 1. VASP's last line for each group, forward and then reversed:

```
   1 F= -.41372102E+03 E0= -.41367194E+03  d E =-.981765E-01
   1 F= -.41372119E+03 E0= -.41367204E+03  d E =-.982919E-01
   1 F= -.41372088E+03 E0= -.41367167E+03  d E =-.984313E-01
   1 F= -.41372047E+03 E0= -.41367143E+03  d E =-.980917E-01
   1 F= -.41371846E+03 E0= -.41366930E+03  d E =-.983211E-01
   1 F= -.41371821E+03 E0= -.41366908E+03  d E =-.982566E-01
   1 F= -.41370519E+03 E0= -.41365598E+03  d E =-.984309E-01
   1 F= -.41370547E+03 E0= -.41365637E+03  d E =-.981937E-01
   1 F= -.41304024E+03 E0= -.41299133E+03  d E =-.978101E-01
   1 F= -.41303782E+03 E0= -.41298849E+03  d E =-.986504E-01
```

| Group | A² (meV) | DFT's work (meV) | S (meV²/eV²) | D (meV²) | Mean square (meV²) | Its λ |
| --- | --- | --- | --- | --- | --- | --- |
| 1 | 0.0039 | 0.20 | 0.472 | 0.022 | 0.025 | 0.0041 |
| 2 | 0.0151 | 1.27 | 9.074 | 1.302 | 0.714 | 0.2087 |
| 3 | 0.1067 | 5.70 | 39.909 | 1.667 | 2.089 | 0.1031 |
| 4 | 0.6244 | 31.56 | 67.972 | 6.237 | 4.435 | 0.0305 |
| 5 | 62.3040 | 1381.30 | 23.284 | 11.813 | 4.021 | 0.0003 |

Pattern 2. VASP's last line for each group, forward and then reversed:

```
   1 F= -.41372099E+03 E0= -.41367188E+03  d E =-.982129E-01
   1 F= -.41372117E+03 E0= -.41367203E+03  d E =-.982638E-01
   1 F= -.41372096E+03 E0= -.41367190E+03  d E =-.981254E-01
   1 F= -.41372065E+03 E0= -.41367145E+03  d E =-.983866E-01
   1 F= -.41371788E+03 E0= -.41366886E+03  d E =-.980537E-01
   1 F= -.41371872E+03 E0= -.41366946E+03  d E =-.985219E-01
   1 F= -.41370068E+03 E0= -.41365095E+03  d E =-.994663E-01
   1 F= -.41369968E+03 E0= -.41365114E+03  d E =-.970816E-01
   1 F= -.41302596E+03 E0= -.41297668E+03  d E =-.985784E-01
   1 F= -.41315021E+03 E0= -.41310127E+03  d E =-.978891E-01
```

| Group | A² (meV) | DFT's work (meV) | S (meV²/eV²) | D (meV²) | Mean square (meV²) | Its λ |
| --- | --- | --- | --- | --- | --- | --- |
| 1 | 0.0050 | 0.58 | 0.857 | 0.026 | 0.042 | 0.0054 |
| 2 | 0.0137 | 0.66 | 4.278 | 0.581 | 0.328 | 0.1056 |
| 3 | 0.1188 | 6.04 | 52.209 | 3.828 | 3.158 | 0.1401 |
| 4 | 0.8615 | 41.96 | 97.007 | 14.866 | 7.872 | 0.0392 |
| 5 | 57.9162 | 1281.14 | 19.787 | 7.402 | 2.735 | 0.0002 |

Pattern 3. VASP's last line for each group, forward and then reversed:

```
   1 F= -.41372117E+03 E0= -.41367204E+03  d E =-.982763E-01
   1 F= -.41372106E+03 E0= -.41367195E+03  d E =-.982178E-01
   1 F= -.41372097E+03 E0= -.41367177E+03  d E =-.983897E-01
   1 F= -.41372061E+03 E0= -.41367156E+03  d E =-.981129E-01
   1 F= -.41371806E+03 E0= -.41366911E+03  d E =-.979047E-01
   1 F= -.41371762E+03 E0= -.41366828E+03  d E =-.986762E-01
   1 F= -.41370282E+03 E0= -.41365313E+03  d E =-.993851E-01
   1 F= -.41370080E+03 E0= -.41365218E+03  d E =-.972272E-01
   1 F= -.41290327E+03 E0= -.41285440E+03  d E =-.977310E-01
   1 F= -.41304664E+03 E0= -.41299728E+03  d E =-.987246E-01
```

| Group | A² (meV) | DFT's work (meV) | S (meV²/eV²) | D (meV²) | Mean square (meV²) | Its λ |
| --- | --- | --- | --- | --- | --- | --- |
| 1 | 0.0041 | 0.31 | 1.824 | 0.044 | 0.087 | 0.0134 |
| 2 | 0.0138 | 0.72 | 4.631 | 0.484 | 0.317 | 0.1013 |
| 3 | 0.1247 | 6.88 | 50.413 | 2.929 | 2.851 | 0.1205 |
| 4 | 0.7858 | 38.63 | 87.661 | 5.525 | 5.069 | 0.0277 |
| 5 | 68.1032 | 1513.61 | 27.657 | 11.469 | 4.114 | 0.0003 |

Here N = 2 × 2.1220 = 4.2439 per eV, which is kept at every width. Averaged over the patterns:

| Group | r | Frequency times √r (THz) | λ at 0.05 eV | λ at 0.1 eV | λ at 0.15 eV | λ at 0.2 eV | λ at 0.3 eV |
| --- | --- | --- | --- | --- | --- | --- | --- |
| 1 | 6.683 | 3.17 | 0.0033 | 0.0042 | 0.0076 | 0.0089 | 0.0094 |
| 2 | 0.960 | 4.27 | 0.1187 | 0.1379 | 0.1385 | 0.1309 | 0.1238 |
| 3 | 0.805 | 8.22 | 0.0768 | 0.1160 | 0.1212 | 0.1222 | 0.1306 |
| 4 | 0.989 | 31.76 | 0.0214 | 0.0297 | 0.0324 | 0.0321 | 0.0307 |
| 5 | 1.008 | 130.83 | 0.0004 | 0.0003 | 0.0002 | 0.0002 | 0.0002 |
| Sum |  |  | 0.2206 | 0.2881 | 0.3001 | 0.2944 | 0.2947 |

### The coupling and the temperature

| Gaussians' width (eV) | States per eV and atom at the Fermi level | λ in 152 atoms, at a fixed density of states | λ in 76 atoms, at a fixed density of states |
| --- | --- | --- | --- |
| 0.05 | 0.1117 | 0.330 | 0.221 |
| 0.1 | 0.1152 | 0.382 | 0.288 |
| 0.15 | 0.1274 | 0.395 | 0.300 |
| 0.2 | 0.1368 | 0.396 | 0.294 |
| 0.3 | 0.1453 | 0.398 | 0.295 |

The main supercell's patterns give 0.395, 0.317 and 0.474 at 0.15 eV, and their mean is λ = 0.395. Each group's standard deviation over the patterns, as a share of its mean and pooled over the supercells, is 0.48, 0.45, 0.13, 0.17 and 0.15. Times its part of λ and over √3, these give 0.0069, 0.0528, 0.0103, 0.0026 and 0.0000, which in quadrature are the sampling error. The other errors are the difference from the smaller supercell, the average's largest change over the widths at which its mesh keeps half its density of states, and the density of states' error, given above:

| Sampling | Difference from the smaller cell, its sampling included | Gaussians' width in the average | In the density of states | In quadrature |
| --- | --- | --- | --- | --- |
| 0.054 | 0.095 | 0.066 | 0.004 | 0.128 |

At 47.99 K for each THz the groups' frequencies are 163, 185, 412, 1527 and 6275 K. Weighted by their parts of λ, their logarithmic mean is ω_log = 282 K and their root mean square is ω₂ = 505 K.

Allen and Dynes's formula is Tc = f₁ f₂ (ω_log/1.2) exp[−1.04 (1 + λ)/(λ − μ* (1 + 0.62 λ))], with f₁ = [1 + (λ/(2.46 (1 + 3.8 μ*)))^(3/2)]^(1/3) and f₂ = 1 + (ω₂/ω_log − 1) λ²/(λ² + (1.82 (1 + 6.3 μ*) ω₂/ω_log)²). It is zero where the denominator isn't positive. For μ* = 0.1 the denominator is 0.271, f₁ = 1.013 and f₂ = 1.004. In K, at λ and at the two ends of its bar:

| Coulomb repulsion μ*, a setting | At λ = 0.40 | At λ = 0.27 | At λ = 0.52 |
| --- | --- | --- | --- |
| 0 | 6.2 | 1.7 | 12.0 |
| 0.1 | 1.1 | 0.04 | 4.2 |
| 0.13 | 0.48 | under 0.01 | 2.6 |
| 0.16 | 0.15 | under 0.01 | 1.5 |

The electrons' heat capacity is γT, with γ = (π²k²/3) × 0.1117 per eV and atom × (1 + λ) = 0.367 mJ/K² for a mole of atoms.

The density's relative error, 0.010, moves both factors, and λ's other errors come to 0.128, so γ's bar is 0.263 × √(0.128² + [0.010 × (1 + 2λ)]²) = 0.034 mJ/K². The smaller supercell has ω_log = 330 K.

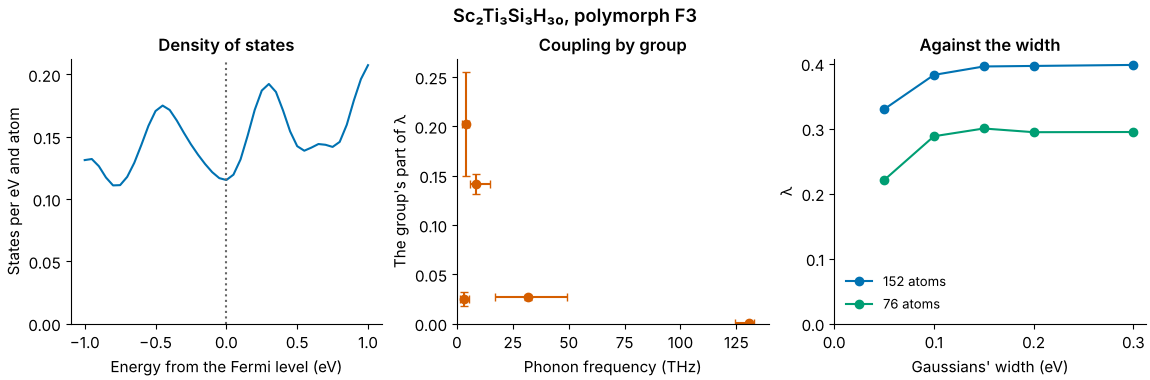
The density of states of both spins, with Gaussians of 0.1 eV (left). Each group of phonons' part of the coupling λ in the main supercell, with its range of frequencies and its sampling error (middle). The whole of λ against the width of the Gaussians that stand for the Fermi surface, at a fixed density of states (right).

### Limits

The strongest group's part scatters by 45% between patterns, pooled over the 6 patterns of both supercells. The main supercell's 3 can't average that out. So λ may be well off in either direction.

The main supercell holds 4 of the phonons' wave vectors, and the smaller one 2. In the smaller one, pairs of different states have 74% of the weight, against 84% in the main one, and the states' own shifts stand in for the rest.

The Coulomb repulsion μ* wasn't calculated, so the temperature is given for several settings, and always with the same mean phonon.

Every mode takes its group's mean correction to the stiffness, though the coupling itself softens the modes that couple most. Using the mean therefore tends to underestimate λ, which no bar covers.

The theory is isotropic and harmonic. Spin polarisation, spin fluctuations and spin–orbit coupling are left out, and no bar covers those or the functional's error.

Relaxed in PET-MAD the atoms moved by up to 0.44 Å, so its curvatures were taken at DFT's positions.

Modes that are imaginary or under 0.25 THz in PET-MAD, which need not be so in DFT, are left out: 23 of the supercell's 453.

### Wall time and hardware

Phonons by finite displacements in PET-MAD, supercells of 152 and 76 atoms: 218 s of wall time on 16 virtual x86-64 CPUs (AMD EPYC), loading included
VASP, r²SCAN+rVV10, 38 atoms on 150 wave vectors: 357 s of wall time on 60 virtual x86-64 CPUs
VASP, r²SCAN+rVV10, displaced supercell of 152 atoms on 5 wave vectors: a median of 466 s of wall time each over 30 runs, on 60 virtual x86-64 CPUs
VASP, r²SCAN+rVV10, displaced supercell of 76 atoms on 13 wave vectors: a median of 214 s of wall time each over 30 runs, on 60 virtual x86-64 CPUs

